# Simulated properties of TlPd2Cl5, polymorph S4

The nominal charges in TlPd2Cl5 are Tl +1, Pd +2 and Cl -1. A structure search gave the polymorphs and their orderings their names. “The learned potential” is the interatomic potential of that search. Our DFT code, like VASP, is a plane-wave DFT code. These logs supplement a report on the compound, whose other calculations supply the inputs that aren't derived here.

S4, an ordered state, as relaxed in r²SCAN+rVV10 with no U, in fractional coordinates:
P-1; a 6.511, b 6.539, c 9.595, α 103.0, β 93.0, γ 105.9
Tl 2i 0.831 0.600 0.867
Pd 1d 0.500 0.000 0.000
Pd 2i 0.268 0.625 0.631
Pd 1b 0.000 0.000 0.500
Cl 2i 0.744 0.699 0.537
Cl 2i 0.693 0.532 0.181
Cl 2i 0.717 0.049 0.211
Cl 2i 0.765 0.210 0.556
Cl 2i 0.199 0.913 0.117
Tl has 9 Cl at 3.19–3.46 Å; Pd has 4 Cl at 2.29–2.33 Å.
By those neighbours, the Tl polyhedra share corners, edges and faces with one another and form sheets; the Pd polyhedra share corners with one another and form sheets. All the bonds between cations and anions together form a three-dimensional network.

A calculation below may use another cell or other axes, or relax the structure again.

## Magnetism of TlPd2Cl5, polymorph S4

These runs look for the magnetic ground state. They fix a Hubbard U, try several fillings of the open shells, and go on to compare spin orders where there are any to compare.

Starting structure, polymorph S4, as r²SCAN+rVV10 relaxed it
atoms  volume (Å³ an atom)
16     23.739

Our DFT code, linear response in r²SCAN+U, polymorph S4, in a first state, with U in = Pd 4.0 eV, cell repeated 1×1×1
Crystal: 16 atoms, lattice volume = 379.821 Å³
Pd (atom 10 and its equivalents): n₀ = 8.9824, χ₀ = -0.1617 eV⁻¹, χ = -0.0960 eV⁻¹, U = 4.222 eV
Pd (atom 11 and its equivalents): n₀ = 8.9821, χ₀ = -0.1662 eV⁻¹, χ = -0.0969 eV⁻¹, U = 4.291 eV
Pd (atom 12 and its equivalents): n₀ = 8.9721, χ₀ = -0.1686 eV⁻¹, χ = -0.0985 eV⁻¹, U = 4.213 eV

U by element, polymorph S4. The U used comes from the state before the last search, as the mean over that element's sites, and the last column is how far it moves when recalculated in that search's lowest state
element  U used (eV)  from             change (eV)
Pd       4.25         linear response  no usable value

Occupation-matrix control in r²SCAN+U, polymorph S4, Pd with 8 electrons: 12 of 12 starts converged, and the lowest 12 end within 1 meV an ion of each other
above lowest (eV an ion)  gap (eV)  moments (μB)
0.0000                    1.18      Pd |m| 0.00 to 0.00

Our DFT code, U-ramping in r²SCAN+U, polymorph S4 (some columns)
ramp step   1: up U = 0.0000 eV  F+E_penalty+E_count = -61708.04593845 eV  (n_scf = 20, accepted)
ramp step   2: up U = 0.2500 eV  F+E_penalty+E_count = -61707.72567314 eV  (n_scf = 9, accepted)
ramp step   3: up U = 0.5000 eV  F+E_penalty+E_count = -61707.40769475 eV  (n_scf = 9, accepted)
ramp step   4: up U = 1.0000 eV  F+E_penalty+E_count = -61706.77808569 eV  (n_scf = 10, accepted)
ramp step   5: up U = 1.5000 eV  F+E_penalty+E_count = -61706.15617350 eV  (n_scf = 10, accepted)
ramp step   6: up U = 2.2500 eV  F+E_penalty+E_count = -61705.23599930 eV  (n_scf = 10, accepted)
ramp step   7: up U = 3.0000 eV  F+E_penalty+E_count = -61704.32907655 eV  (n_scf = 10, accepted)
ramp step   8: up U = 3.7500 eV  F+E_penalty+E_count = -61703.43358094 eV  (n_scf = 10, accepted)
ramp step   9: up U = 4.2500 eV  F+E_penalty+E_count = -61702.84219274 eV  (n_scf = 9, accepted)

The routes to the ground state at that U, polymorph S4. Each is named for its start, which the run is free to leave. The fillings tried have the nominal charge's count of electrons, or one within an electron of it. Where none of them beat the state that the search began with, an element's lowest filling is that state's
route                          E (eV)        gap (eV)  moments (μB)
lowest of all                  -61702.84219  1.175     Pd +0.00,-0.00,-0.00,-0.00
each element's lowest filling  -61702.84219  1.175     Pd +0.00,+0.00,+0.00,+0.00
Our code's search              -61702.84219  1.175     Pd +0.00,+0.00,+0.00,+0.00
U-ramping                      -61702.84219  1.175     Pd +0.00,-0.00,-0.00,-0.00

### Limits

An order is the lowest only among the collinear ones that were tried, and on the one state of the open shells that they started from. Any temperature is for classical spins with fitted couplings. For an open f shell that isn't half filled, those leave out the shell's large anisotropy, and the temperature is no prediction.

## Charges and bonding of TlPd2Cl5 in polymorph S4

It is one ordered structure, in space group P-1.

Bader's analysis divides space at the surfaces across which the electron density has no gradient, so that each nucleus has a basin. The basins were found in the density of all electrons, rebuilt from the projector-augmented waves, with the weights of Yu and Trinkle in critic2. The smooth valence density was then added up in them, since a grid can't resolve the cusps at the nuclei.

The cell has 16 atoms, and these vectors in Å, which fix the axes x, y and z and all fractional coordinates: a₁ = (6.5381, 0.1073, 0.0376); a₂ = (-1.8905, 6.2293, 0.1216); a₃ = (-2.1934, -1.3790, 9.2386). The density is that of r²SCAN+rVV10 in VASP at 600 eV, on a 4×4×3 mesh of k-points, and is tabulated on a grid of 96×96×144 points.

```
       N       E                     dE             d eps       ncg     rms          rms(c)
DAV:   1    -0.260449335377E+03   -0.26045E+03   -0.41120E+00  7224   0.234E+01    0.412E+00
DAV:   2    -0.260153894846E+03    0.29544E+00   -0.10781E+00  8968   0.161E+01    0.218E+00
DAV:   3    -0.260168475026E+03   -0.14580E-01   -0.15335E-01  8072   0.288E+00    0.154E+00
DAV:   4    -0.260172435145E+03   -0.39601E-02   -0.38895E-02  9744   0.219E+00    0.586E-01
DAV:   5    -0.260170562015E+03    0.18731E-02   -0.71705E-03  8176   0.109E+00    0.266E-01
DAV:   6    -0.260170487293E+03    0.74721E-04   -0.32292E-03  9744   0.440E-01    0.824E-02
DAV:   7    -0.260170494882E+03   -0.75887E-05   -0.29225E-04  8776   0.157E-01    0.375E-02
DAV:   8    -0.260170497378E+03   -0.24958E-05   -0.63974E-05  8144   0.578E-02    0.146E-02
DAV:   9    -0.260170498046E+03   -0.66783E-06   -0.35112E-06  3800   0.251E-02
   1 F= -.26017050E+03 E0= -.26017050E+03  d E =-.218806E-44
```

This is critic2's table, with the atoms in order of atomic number. Volumes are in bohr³, each of 0.14818 Å³. The last column has the valence electrons in each basin, and the columns cp, ncp and mult, which label the sites, aren't used. Nor are Pop and Lap, the sums of the whole density and its Laplacian, which the cusps spoil.

```
* Integrated atomic properties
# Integrable properties 1 to 4
# Id   cp   ncp   Name  Z   mult     Volume            Pop             Lap          electrons
  1    1    1      Cl   17  --   1.57025276E+02  1.70884938E+01  5.22274281E+00  7.38057934E+00
  2    2    2      Cl   17  --   1.84366269E+02  1.74405731E+01 -5.00072763E+00  7.51893633E+00
  3    3    3      Cl   17  --   1.58751825E+02  1.70572541E+01 -1.27491921E+01  7.35222661E+00
  4    4    2      Cl   17  --   1.84366269E+02  1.74405731E+01 -5.00072763E+00  7.51893633E+00
  5    5    4      Cl   17  --   1.63978552E+02  1.72683148E+01 -3.75279375E+01  7.37065732E+00
  6    6    4      Cl   17  --   1.63978552E+02  1.72683148E+01 -3.75279376E+01  7.37065732E+00
  7    7    5      Cl   17  --   1.78948122E+02  1.76822868E+01 -2.01923342E+01  7.51834305E+00
  8    8    3      Cl   17  --   1.58751825E+02  1.70572541E+01 -1.27491922E+01  7.35222661E+00
  9    9    5      Cl   17  --   1.78948122E+02  1.76822868E+01 -2.01923346E+01  7.51834305E+00
  10   10   1      Cl   17  --   1.57025276E+02  1.70884938E+01  5.22274280E+00  7.38057934E+00
  11   11   6      Pd   46  --   1.23065193E+02  2.91783395E+02  3.88579505E+01  1.73230783E+01
  12   12   7      Pd   46  --   1.19445338E+02  4.60152102E+01 -1.78640593E+00  1.73180876E+01
  13   13   8      Pd   46  --   1.22940753E+02  2.91749262E+02  9.63001285E+01  1.72900056E+01
  14   14   7      Pd   46  --   1.19445338E+02  4.60152102E+01 -1.78640592E+00  1.73180876E+01
  15   15   9      Tl   81  --   1.96060546E+02  8.03880146E+01  4.45481530E+00  1.42346280E+01
  16   16   9      Tl   81  --   1.96060546E+02  8.03880146E+01  4.45481530E+00  1.42346280E+01
------------------------------------------------------------------------------------------------
  Sum                            2.56315780E+03  1.00941295E+03 -3.11790593E-10  1.72000000E+02
```

critic2 took 3.4 s, reading the grids included, with 16 threads (Intel(R) Xeon(R) Processor @ 2.80GHz).

The basins hold 172.000 of the cell's 172 valence electrons, and fill 379.82 of its 379.82 Å³. An atom's charge is the valence count that the calculation gives it, less the electrons N in its basin. Its radius is that of a sphere of the basin's volume.

| Site | Atoms | Fractional position | Valence | N | Charge (e) | Volume (Å³) | Radius (Å) |
| --- | --- | --- | --- | --- | --- | --- | --- |
| Tl | 2 | 0.400 0.169 0.133 | 15 | 14.235 | +0.765 | 29.05 | 1.91 |
| Pd1 | 1 | 0.000 0.500 0.000 | 18 | 17.323 | +0.677 | 18.24 | 1.63 |
| Pd2 | 2 | 0.375 0.732 0.369 | 18 | 17.318 | +0.682 | 17.70 | 1.62 |
| Pd3 | 1 | 0.000 0.000 0.500 | 18 | 17.290 | +0.710 | 18.22 | 1.63 |
| Cl1 | 2 | 0.301 0.256 0.463 | 7 | 7.381 | -0.381 | 23.27 | 1.77 |
| Cl2 | 2 | 0.468 0.307 0.819 | 7 | 7.519 | -0.519 | 27.32 | 1.87 |
| Cl3 | 2 | 0.951 0.283 0.789 | 7 | 7.352 | -0.352 | 23.52 | 1.78 |
| Cl4 | 2 | 0.790 0.235 0.444 | 7 | 7.371 | -0.371 | 24.30 | 1.80 |
| Cl5 | 2 | 0.087 0.801 0.883 | 7 | 7.518 | -0.518 | 26.52 | 1.85 |

For an error bar the charges were found again in r²SCAN with lighter settings: 500 eV, a 2×2×2 mesh, a grid of 80×80×120 points and no rVV10.

```
* Integrated atomic properties
# Integrable properties 1 to 4
# Id   cp   ncp   Name  Z   mult     Volume            Pop             Lap          electrons
  1    1    1      Cl   17  --   1.57067010E+02  1.67128785E+01 -1.15140822E+01  7.38323010E+00
  2    2    2      Cl   17  --   1.84401516E+02  1.68410835E+01  7.98999695E+00  7.52164684E+00
  3    3    3      Cl   17  --   1.58805179E+02  1.68923679E+01 -4.61688392E+00  7.35428644E+00
  4    4    2      Cl   17  --   1.84401516E+02  1.68410835E+01  7.98999695E+00  7.52164684E+00
  5    5    4      Cl   17  --   1.64091594E+02  1.72850279E+01 -1.76502307E+02  7.37358740E+00
  6    6    4      Cl   17  --   1.64091594E+02  1.72850279E+01 -1.76502307E+02  7.37358740E+00
  7    7    5      Cl   17  --   1.78979691E+02  2.18700571E+01 -9.53075598E+00  7.52251888E+00
  8    8    3      Cl   17  --   1.58805179E+02  1.68923679E+01 -4.61688410E+00  7.35428644E+00
  9    9    5      Cl   17  --   1.78979691E+02  2.18700571E+01 -9.53075591E+00  7.52251888E+00
  10   10   1      Cl   17  --   1.57067010E+02  1.67128785E+01 -1.15140822E+01  7.38323010E+00
  11   11   6      Pd   46  --   1.22995045E+02  4.73116348E+02  6.84145788E+01  1.73202184E+01
  12   12   7      Pd   46  --   1.19332185E+02  4.36956742E+01  5.63611413E+00  1.73137696E+01
  13   13   8      Pd   46  --   1.22923557E+02  4.73080616E+02  3.35854917E+02  1.72865184E+01
  14   14   7      Pd   46  --   1.19332185E+02  4.36956742E+01  5.63611412E+00  1.73137696E+01
  15   15   9      Tl   81  --   1.95942426E+02  7.65574140E+01 -1.35968293E+01  1.42275930E+01
  16   16   9      Tl   81  --   1.95942426E+02  7.65574140E+01 -1.35968293E+01  1.42275930E+01
------------------------------------------------------------------------------------------------
  Sum                            2.56315780E+03  1.36590597E+03  2.86011215E-11  1.72000001E+02
```

critic2 took 2.0 s, reading the grids included, with 16 threads (Intel(R) Xeon(R) Processor).

Then they were found with those settings in the hybrid HSE06.

```
       N       E                     dE             d eps       ncg     rms          rms(c)
DAV:   1    -0.554402547629E+02   -0.55440E+02   -0.23740E+00  2000   0.131E+01    0.333E+00
DAV:   2    -0.555209652482E+02   -0.80710E-01   -0.49081E-01  2738   0.439E+00    0.268E+00
DAV:   3    -0.555216432298E+02   -0.67798E-03   -0.34896E-02  2414   0.106E+00    0.238E+00
DAV:   4    -0.555187426617E+02    0.29006E-02   -0.57425E-03  1988   0.633E-01    0.182E+00
DAV:   5    -0.555170395923E+02    0.17031E-02   -0.97901E-04   994   0.392E-01    0.138E+00
DAV:   6    -0.555162370497E+02    0.80254E-03   -0.15266E-03  1138   0.257E-01    0.105E+00
DAV:   7    -0.555158855545E+02    0.35150E-03   -0.65629E-04   862   0.245E-01    0.788E-01
DAV:   8    -0.555157092342E+02    0.17632E-03   -0.49880E-04   802   0.224E-01    0.589E-01
DAV:   9    -0.555156354314E+02    0.73803E-04   -0.38717E-04   788   0.209E-01    0.441E-01
DAV:  10    -0.555156097623E+02    0.25669E-04   -0.32718E-04   782   0.182E-01    0.328E-01
DAV:  11    -0.555156080392E+02    0.17232E-05   -0.27044E-04   774   0.177E-01    0.244E-01
DAV:  12    -0.555156167071E+02   -0.86679E-05   -0.22608E-04   758   0.153E-01    0.180E-01
DAV:  13    -0.555156288687E+02   -0.12162E-04   -0.18188E-04   758   0.145E-01    0.133E-01
DAV:  14    -0.555156410756E+02   -0.12207E-04   -0.14700E-04   758   0.125E-01
   1 F= -.55515641E+02 E0= -.55515641E+02  d E =-.356596E-49
```

```
* Integrated atomic properties
# Integrable properties 1 to 4
# Id   cp   ncp   Name  Z   mult     Volume            Pop             Lap          electrons
  1    1    1      Cl   17  --   1.57308875E+02  1.67208167E+01 -1.31490049E+01  7.39114827E+00
  2    2    2      Cl   17  --   1.84975730E+02  1.68525738E+01  1.24638167E+01  7.53289586E+00
  3    3    3      Cl   17  --   1.58996557E+02  1.69016609E+01  1.02399020E+01  7.36345457E+00
  4    4    2      Cl   17  --   1.84975725E+02  1.68525740E+01  1.24638333E+01  7.53289589E+00
  5    5    4      Cl   17  --   1.64315582E+02  1.72925466E+01 -1.75753603E+02  7.38122440E+00
  6    6    4      Cl   17  --   1.64315588E+02  1.72925467E+01 -1.75753650E+02  7.38122450E+00
  7    7    5      Cl   17  --   1.79460406E+02  2.18845425E+01 -1.95104703E+01  7.53693091E+00
  8    8    3      Cl   17  --   1.58996558E+02  1.69016610E+01  1.02399268E+01  7.36345465E+00
  9    9    5      Cl   17  --   1.79460400E+02  2.18845426E+01 -1.95104149E+01  7.53693088E+00
  10   10   1      Cl   17  --   1.57308878E+02  1.67208168E+01 -1.31489812E+01  7.39114834E+00
  11   11   6      Pd   46  --   1.22439584E+02  4.73112459E+02  5.16829475E+01  1.73085875E+01
  12   12   7      Pd   46  --   1.18885716E+02  4.36846266E+01  5.25065177E+00  1.73026241E+01
  13   13   8      Pd   46  --   1.22209557E+02  4.73067931E+02  3.35364657E+02  1.72658588E+01
  14   14   7      Pd   46  --   1.18885731E+02  4.36846273E+01  5.25069621E+00  1.73026246E+01
  15   15   9      Tl   81  --   1.95311486E+02  7.65334892E+01 -1.30652783E+01  1.42044993E+01
  16   16   9      Tl   81  --   1.95311430E+02  7.65334752E+01 -1.30650277E+01  1.42044988E+01
------------------------------------------------------------------------------------------------
  Sum                            2.56315780E+03  1.36592089E+03 -5.05867348E-10  1.72000001E+02
```

The error bar is the root of the sum of the squares of the two changes in each element's mean. It covers the settings and the choice between these two functionals, and not the choice of how to divide space.

| Element | First run (e) | Lighter settings (e) | HSE06 (e) | ± |
| --- | --- | --- | --- | --- |
| Tl | +0.765 | +0.772 | +0.796 | 0.024 |
| Pd | +0.688 | +0.691 | +0.705 | 0.014 |
| Cl | -0.428 | -0.431 | -0.441 | 0.010 |

Hirshfeld's rule divides space otherwise. It shares the density at each point among the atoms in proportion to their free, neutral densities, and usually gives smaller charges. Here it was applied to the smooth valence density of the first run.

```
* Integrated atomic properties
# Integrable properties 1 to 4
# Id   cp   ncp   Name  Z   mult     Volume            Pop             Lap          electrons
  1    1    1      Cl   17  --   1.44740763E+02  1.68726960E+01  3.11199011E-02  7.16665880E+00
  2    2    2      Cl   17  --   1.58768536E+02  1.71604841E+01 -4.14410683E-01  7.24001637E+00
  3    3    3      Cl   17  --   1.46936258E+02  1.68499377E+01  6.43122431E-02  7.14691661E+00
  4    4    2      Cl   17  --   1.58768536E+02  1.71604841E+01 -4.14410683E-01  7.24001637E+00
  5    5    4      Cl   17  --   1.51955370E+02  1.70550414E+01  2.05104777E-02  7.15916036E+00
  6    6    4      Cl   17  --   1.51955370E+02  1.70550414E+01  2.05104777E-02  7.15916036E+00
  7    7    5      Cl   17  --   1.56034412E+02  1.73951476E+01 -3.58263990E-01  7.23220770E+00
  8    8    3      Cl   17  --   1.46936258E+02  1.68499377E+01  6.43122431E-02  7.14691661E+00
  9    9    5      Cl   17  --   1.56034412E+02  1.73951476E+01 -3.58263990E-01  7.23220770E+00
  10   10   1      Cl   17  --   1.44740763E+02  1.68726960E+01  3.11199012E-02  7.16665880E+00
  11   11   6      Pd   46  --   1.36092674E+02  2.92101780E+02 -6.60550567E-01  1.76378694E+01
  12   12   7      Pd   46  --   1.33914239E+02  4.63445490E+01 -2.52780134E-01  1.76438163E+01
  13   13   8      Pd   46  --   1.39248099E+02  2.92090120E+02 -4.78094156E-01  1.76273766E+01
  14   14   7      Pd   46  --   1.33914239E+02  4.63445490E+01 -2.52780135E-01  1.76438163E+01
  15   15   9      Tl   81  --   2.51558936E+02  8.09326704E+01  1.47883455E+00  1.47786011E+01
  16   16   9      Tl   81  --   2.51558936E+02  8.09326704E+01  1.47883455E+00  1.47786011E+01
------------------------------------------------------------------------------------------------
  Sum                            2.56315780E+03  1.00941295E+03 -3.63973829E-09  1.72000000E+02
```

critic2 took 9.6 s, reading the grids included, with 16 threads (Intel(R) Xeon(R) Processor @ 2.80GHz).

| Element | Valence | Mean N | Hirshfeld charge (e) | Bader charge (e) |
| --- | --- | --- | --- | --- |
| Tl | 15 | 14.779 | +0.221 | +0.765 |
| Pd | 18 | 17.638 | +0.362 | +0.688 |
| Cl | 7 | 7.189 | -0.189 | -0.428 |

The nominal charges are oxidation states that were assumed with the composition, and not calculated, so they need not be this structure's. Against them the mean Bader charges are Tl +0.77 for +1 (77%), Pd +0.69 for +2 (34%) and Cl -0.43 for -1 (43%).

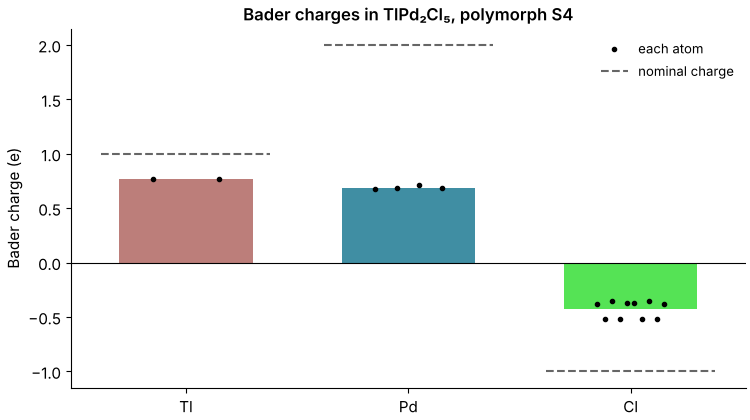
The Bader charge of each atom (dots) and each element's mean (bars), with the assumed nominal charges (dashed).

Neighbours are pairs with no third atom in the sphere that they span, and within 1.2 times either atom's nearest distance, with each distance scaled by the two covalent radii. A contact with under a fifth of the density of the densest one between the same elements is left out, as is one whose line dips twice. Along each pair's straight line the density of all electrons was interpolated, and its least value found. That lies close to the bond critical point of an unbent bond. It is low where closed shells touch, and higher where electrons are shared. Its place divides the distance into two radii.

| Pair | Distance (Å) | In the cell | Least density (e/Å³) | First radius (Å) | Second radius (Å) |
| --- | --- | --- | --- | --- | --- |
| Pd2–Cl3 | 2.291 | 2 | 0.632 | 1.10 | 1.19 |
| Pd2–Cl2 | 2.297 | 2 | 0.624 | 1.10 | 1.19 |
| Pd1–Cl5 | 2.309 | 2 | 0.606 | 1.11 | 1.20 |
| Pd3–Cl1 | 2.313 | 2 | 0.596 | 1.11 | 1.20 |
| Pd1–Cl3 | 2.314 | 2 | 0.594 | 1.11 | 1.20 |
| Pd3–Cl4 | 2.325 | 2 | 0.583 | 1.12 | 1.21 |
| Pd2–Cl4 | 2.330 | 2 | 0.574 | 1.12 | 1.21 |
| Pd2–Cl1 | 2.335 | 2 | 0.566 | 1.12 | 1.21 |
| Tl–Cl5 | 3.189 | 2 | 0.121 | 1.59 | 1.59 |
| Tl–Cl5 | 3.210 | 2 | 0.115 | 1.60 | 1.60 |
| Tl–Cl2 | 3.263 | 2 | 0.105 | 1.63 | 1.63 |
| Tl–Cl2 | 3.280 | 2 | 0.095 | 1.67 | 1.61 |
| Tl–Cl5 | 3.349 | 2 | 0.089 | 1.67 | 1.67 |
| Tl–Cl4 | 3.381 | 2 | 0.081 | 1.69 | 1.69 |
| Tl–Cl1 | 3.422 | 2 | 0.076 | 1.71 | 1.71 |
| Tl–Cl3 | 3.435 | 2 | 0.074 | 1.72 | 1.72 |
| Tl–Cl2 | 3.464 | 2 | 0.073 | 1.73 | 1.73 |
| Tl–Pd2 | 3.719 | 2 | 0.054 | 1.86 | 1.86 |
| Tl–Pd1 | 3.870 | 2 | 0.046 | 1.90 | 1.97 |
| Tl–Tl | 3.944 | 1 | 0.035 | 1.97 | 1.97 |

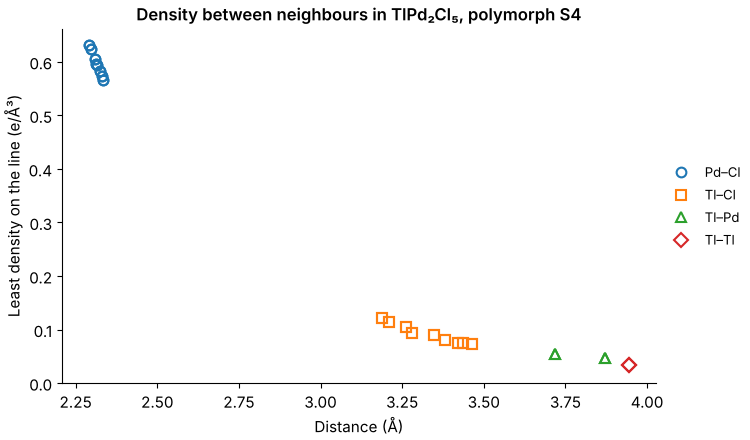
The least electron density on the straight line between each pair of neighbours, against their distance.

This is the density in e/Å³ along the densest contact of each pair of elements, against the share of the way from the first atom to the second.

| Share | Pd–Cl, 2.29 Å | Tl–Cl, 3.19 Å | Tl–Pd, 3.72 Å | Tl–Tl, 3.94 Å |
| --- | --- | --- | --- | --- |
| 0.15 | 19.2 | 15.4 | 9.59 | 7.79 |
| 0.20 | 11.1 | 5.86 | 3.04 | 2.33 |
| 0.25 | 6.11 | 2.21 | 1.06 | 0.798 |
| 0.30 | 3.01 | 0.917 | 0.433 | 0.322 |
| 0.35 | 1.52 | 0.429 | 0.199 | 0.144 |
| 0.40 | 0.89 | 0.226 | 0.103 | 0.0722 |
| 0.45 | 0.664 | 0.143 | 0.0641 | 0.0425 |
| 0.50 | 0.639 | 0.121 | 0.0541 | 0.0347 |
| 0.55 | 0.736 | 0.146 | 0.0642 | 0.0425 |
| 0.60 | 0.93 | 0.223 | 0.0987 | 0.0722 |
| 0.65 | 1.22 | 0.381 | 0.182 | 0.144 |
| 0.70 | 1.59 | 0.671 | 0.382 | 0.322 |
| 0.75 | 1.95 | 1.14 | 0.952 | 0.798 |
| 0.80 | 2.65 | 1.76 | 2.72 | 2.33 |
| 0.85 | 7.99 | 2.48 | 7.97 | 7.79 |

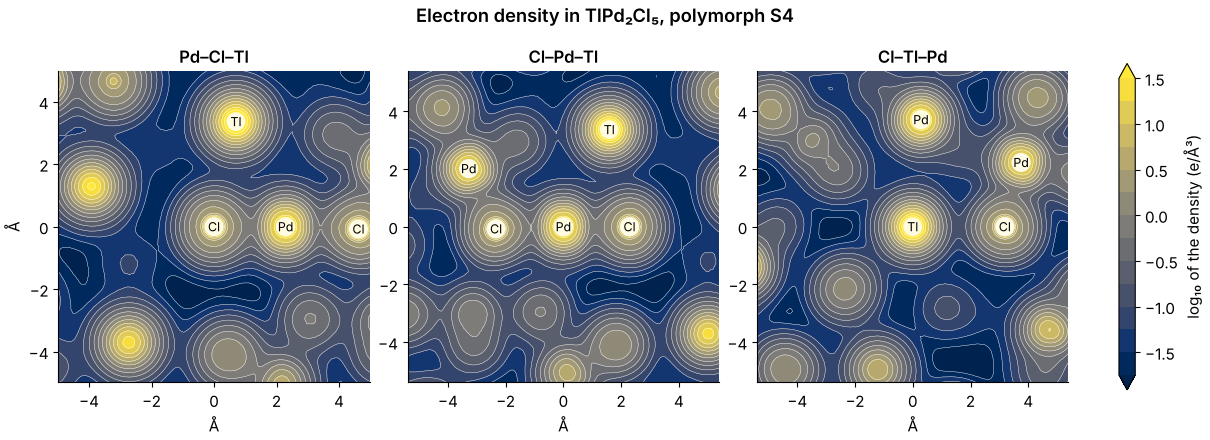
The density of all electrons in planes through Pd–Cl–Tl, Cl–Pd–Tl and Cl–Tl–Pd, with contours a quarter of a decade apart. Atoms within 0.35 Å of a plane are labelled.

The electron localisation function, ELF, is near 1 where electrons pair, 0.5 in a uniform gas, and near 0 between closed shells. It was found from the smooth valence orbitals on a grid of 40×40×60 points, so it is only qualitative near a nucleus, and means nothing inside the cores. These are its values along the same lines.

| Share | Pd–Cl | Tl–Cl | Tl–Pd | Tl–Tl |
| --- | --- | --- | --- | --- |
| 0.25 | 0.53 | 0.27 | 0.38 | 0.41 |
| 0.30 | 0.40 | 0.38 | 0.40 | 0.39 |
| 0.35 | 0.25 | 0.36 | 0.32 | 0.32 |
| 0.40 | 0.16 | 0.23 | 0.19 | 0.17 |
| 0.45 | 0.18 | 0.12 | 0.07 | 0.05 |
| 0.50 | 0.35 | 0.09 | 0.04 | 0.03 |
| 0.55 | 0.62 | 0.21 | 0.07 | 0.05 |
| 0.60 | 0.79 | 0.57 | 0.13 | 0.17 |
| 0.65 | 0.85 | 0.80 | 0.20 | 0.32 |
| 0.70 | 0.85 | 0.88 | 0.29 | 0.39 |
| 0.75 | 0.81 | 0.90 | 0.43 | 0.41 |

| Pair | Mean ELF where the density is least |
| --- | --- |
| Pd–Cl | 0.26 |
| Tl–Cl | 0.06 |
| Tl–Pd | 0.04 |
| Tl–Tl | 0.03 |

Its maxima above 0.6 that lie over 0.45 Å from every nucleus mark bonding pairs, lone pairs, or the closed outer shell of an anion or a cation. One this close to a heavy atom can lie inside its core. In a void with almost no density the function is unreliable. Those over 0.5 Å beyond the nearest atom's covalent radius aren't listed. This is the highest beside each site.

| Nearest site | ELF | Fractional position | Distance (Å) | Next nearest | Its distance (Å) |
| --- | --- | --- | --- | --- | --- |
| Cl4 | 0.93 | 0.875 0.350 0.450 | 0.79 | Pd2 | 2.62 |
| Cl3 | 0.92 | 0.025 0.350 0.750 | 0.74 | Pd2 | 2.50 |
| Cl1 | 0.92 | 0.700 0.625 0.517 | 0.79 | Pd2 | 2.57 |
| Cl2 | 0.91 | 0.650 0.700 0.217 | 0.76 | Cl3 | 2.59 |
| Cl5 | 0.91 | 0.075 0.775 0.800 | 0.79 | Cl4 | 2.68 |
| Pd2 | 0.72 | 0.550 0.275 0.633 | 0.51 | Cl2 | 1.99 |
| Pd3 | 0.72 | 0.075 0.000 0.500 | 0.49 | Cl4 | 2.00 |
| Pd1 | 0.72 | 0.025 0.575 0.017 | 0.48 | Cl3 | 1.99 |

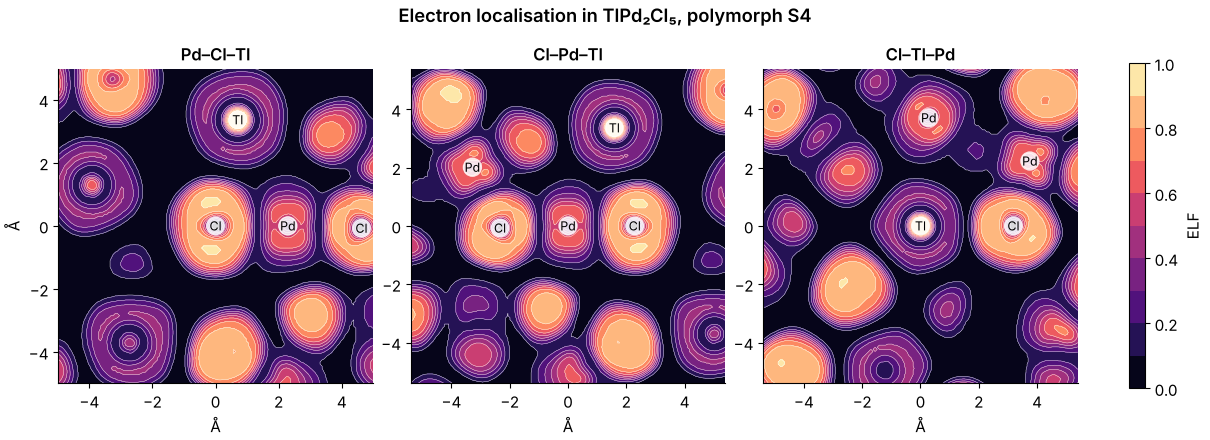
The electron localisation function of the valence electrons in planes through Pd–Cl–Tl, Cl–Pd–Tl and Cl–Tl–Pd. Atoms within 0.35 Å of a plane are labelled, and values inside their cores mean nothing. Any specks or ragged edges where the density is low are numerical noise.

VASP averages an electron's electrostatic energy in the smooth density over a small sphere round each nucleus. Between atoms of one element, a lower energy tends to bind the core electrons more tightly. It isn't a core level, which also feels exchange and correlation, and the true shape of the atom's own shells inside its sphere. So calculated core levels can split by more or less. These are VASP's values in eV, with the atoms in order of atomic number.

```
 average (electrostatic) potential at core
       1-151.5776       2-150.5045       3-151.4642       4-150.5045       5-151.4585
       6-151.4585       7-150.3937       8-151.4642       9-150.3937      10-151.5776
      11 -99.8245      12-100.0556      13-100.1307      14-100.0556      15 -55.2815
      16 -55.2815
```

| Site | Energy at the core (eV) | Below the element's mean (eV) | Madelung potential of the Bader charges (V) | Of the nominal charges (V) |
| --- | --- | --- | --- | --- |
| Tl | -55.282 | 0.00 | -5.26 | -7.97 |
| Pd1 | -99.825 | -0.19 | -6.30 | -17.26 |
| Pd2 | -100.056 | +0.04 | -5.99 | -16.22 |
| Pd3 | -100.131 | +0.11 | -6.55 | -17.14 |
| Cl1 | -151.578 | +0.50 | +3.78 | +10.96 |
| Cl2 | -150.505 | -0.58 | +4.49 | +8.97 |
| Cl3 | -151.464 | +0.38 | +3.34 | +10.21 |
| Cl4 | -151.458 | +0.38 | +3.43 | +10.06 |
| Cl5 | -150.394 | -0.69 | +4.23 | +7.92 |

The Madelung potentials are Ewald sums over point charges at the other nuclei. A higher one binds electrons more tightly, but it leaves out the atom's own charge and the shapes of its neighbours, so it need not follow small shifts. Their energy, E = ½ Σ qV, is -1.31 eV per atom with the Bader charges and -7.68 with the nominal ones.

## Thermal conductivity of the lattice of polymorph S4

The phonons here are calculated in the learned interatomic potential that was used for the structure search.

Phonons carry heat in two ways. Each mode travels as a particle until it is scattered, which gives κ = Σ c·v·v·τ/V from its heat capacity c, group velocity v and lifetime τ. Where branches lie closer together than their widths, heat also passes between them like a wave. That second part, the coherence, comes from the terms of the Green–Kubo formula that join two different branches at one wave vector, each weighted by a Lorentzian of their difference in frequency with the sum of their widths. It is negligible in simple crystals, but its share grows with temperature, and it can dominate in large or soft cells. Both need the modes' widths, and so the cubic part of the energy.

### Polymorph S4

The structure (16 atoms in the primitive cell) is at rest in the potential, and its harmonic constants come from a supercell of 1744 atoms.

#### How anharmonic it is

Six supercells were drawn at each temperature from the harmonic phonons' own distribution of displacements, with zero-point motion and without modes under 0.3 THz. The measure is the rms of the force that the harmonic constants miss, over the rms of the whole force. The test's supercell is smaller than the phonons', and has harmonic constants of its own. Perturbation theory is taken here to be rough where that passes 0.4.

| T (K) | All atoms | Cl | Pd | Tl |
| --- | --- | --- | --- | --- |
| 100 | 0.162 | 0.171 | 0.149 | 0.283 |
| 300 | 0.246 | 0.253 | 0.212 | 0.485 |
| 600 | 0.352 | 0.356 | 0.291 | 0.649 |

#### Third-order force constants

Each atom of the primitive cell was moved by ±0.03 Å along each axis, together with each atom within 6.22 Å of it, in a supercell of 112 atoms. That took 23,832 supercells. From the force F on a third atom, Φ = −[F(+,+) − F(+,−) − F(−,+) + F(−,−)]/(4h²), where h is the step. The constants were kept for the 14,092 ordered sets of three atoms, the first in the primitive cell, that all lie within that range of one another. They should not depend on the order of the three, and averaging over the orders changed them by 1.42%. They should also sum to zero over any one atom, since moving the whole crystal costs nothing. The cut-off breaks that rule slightly, and restoring it changed them by 0.75%.

#### Widths

A mode decays into two others, or merges with one, at a rate given by the golden rule, and its width is that rate over 2π. The sum runs over a mesh of 486 wave vectors, of which 244 are distinct, with tetrahedra for the conservation of energy. Natural isotopes add a width that doesn't depend on temperature. Widths here are full widths in THz, and a lifetime is τ = 1/(2π × width). These are the optical modes at Γ. The rule fails for a mode that is wider than its frequency, and overstates the isotopes' width in a flat branch. No separate long-range electric term is added to the phonons, so the splitting of longitudinal from transverse optical modes is missing at Γ and rough near it.

| Mode | THz | Width at 100 K | 300 K | 600 K | From isotopes | Lifetime at 300 K (ps) |
| --- | --- | --- | --- | --- | --- | --- |
| 4 | 0.83 | 0.0131 | 0.0413 | 0.0830 | 0.0000 | 3.85 |
| 5 | 0.96 | 0.0156 | 0.0486 | 0.0976 | 0.0001 | 3.27 |
| 6 | 0.99 | 0.0120 | 0.0381 | 0.0766 | 0.0000 | 4.17 |
| 7 | 1.03 | 0.0121 | 0.0386 | 0.0777 | 0.0000 | 4.12 |
| 8 | 1.15 | 0.0121 | 0.0384 | 0.0773 | 0.0000 | 4.14 |
| 9 | 1.37 | 0.0128 | 0.0409 | 0.0823 | 0.0001 | 3.88 |
| 10 | 1.55 | 0.0383 | 0.1205 | 0.2421 | 0.0002 | 1.32 |
| 11 | 1.55 | 0.0357 | 0.1123 | 0.2256 | 0.0002 | 1.42 |
| 12 | 1.69 | 0.1595 | 0.4796 | 0.9596 | 0.0005 | 0.332 |
| 13 | 1.78 | 0.0371 | 0.1170 | 0.2352 | 0.0004 | 1.36 |
| 14 | 2.10 | 0.0497 | 0.1544 | 0.3101 | 0.0008 | 1.03 |
| 15 | 2.29 | 0.0988 | 0.3000 | 0.6009 | 0.0022 | 0.527 |
| 16 | 2.63 | 0.1036 | 0.3183 | 0.6387 | 0.0008 | 0.499 |
| 17 | 2.68 | 0.0903 | 0.2792 | 0.5603 | 0.0022 | 0.566 |
| 18 | 3.10 | 0.0327 | 0.1020 | 0.2050 | 0.0021 | 1.53 |
| 19 | 3.20 | 0.0452 | 0.1404 | 0.2821 | 0.0043 | 1.10 |
| 20 | 3.27 | 0.0272 | 0.0857 | 0.1725 | 0.0023 | 1.81 |
| 21 | 3.69 | 0.0406 | 0.1242 | 0.2492 | 0.0020 | 1.26 |
| 22 | 3.69 | 0.0248 | 0.0757 | 0.1520 | 0.0018 | 2.05 |
| 23 | 4.06 | 0.0200 | 0.0623 | 0.1254 | 0.0069 | 2.30 |
| 24 | 4.20 | 0.1150 | 0.3346 | 0.6676 | 0.0001 | 0.475 |
| 25 | 4.58 | 0.0157 | 0.0512 | 0.1037 | 0.0120 | 2.52 |
| 26 | 4.76 | 0.0360 | 0.1095 | 0.2200 | 0.0087 | 1.35 |
| 27 | 5.06 | 0.0265 | 0.0803 | 0.1612 | 0.0111 | 1.74 |
| 28 | 5.17 | 0.0437 | 0.1395 | 0.2826 | 0.0191 | 1.00 |
| 29 | 5.21 | 0.0211 | 0.0671 | 0.1356 | 0.0097 | 2.07 |
| 30 | 5.30 | 0.0450 | 0.1579 | 0.3222 | 0.0072 | 0.964 |
| 31 | 5.42 | 0.0190 | 0.0660 | 0.1346 | 0.0157 | 1.95 |
| 32 | 5.70 | 0.0233 | 0.0716 | 0.1444 | 0.0153 | 1.83 |
| 33 | 7.38 | 0.0759 | 0.2062 | 0.4087 | 0.0124 | 0.728 |
| 34 | 8.16 | 0.0513 | 0.1374 | 0.2719 | 0.0019 | 1.14 |
| 35 | 8.23 | 0.0481 | 0.1356 | 0.2703 | 0.0446 | 0.883 |
| 36 | 8.83 | 0.0443 | 0.1261 | 0.2513 | 0.0502 | 0.903 |
| 37 | 9.02 | 0.0560 | 0.1790 | 0.3615 | 0.1575 | 0.473 |
| 38 | 9.27 | 0.0366 | 0.0958 | 0.1890 | 0.0157 | 1.43 |
| 39 | 9.41 | 0.0294 | 0.0847 | 0.1691 | 0.0447 | 1.23 |
| 40 | 9.54 | 0.0270 | 0.0718 | 0.1419 | 0.0178 | 1.78 |
| 41 | 10.02 | 0.0288 | 0.0766 | 0.1510 | 0.0155 | 1.73 |
| 42 | 10.14 | 0.0449 | 0.1116 | 0.2183 | 0.0471 | 1.00 |
| 43 | 10.25 | 0.0403 | 0.1046 | 0.2057 | 0.1361 | 0.661 |
| 44 | 10.40 | 0.0176 | 0.0427 | 0.0833 | 0.0951 | 1.15 |
| 45 | 10.42 | 0.0227 | 0.0573 | 0.1122 | 0.0634 | 1.32 |
| 46 | 10.50 | 0.0238 | 0.0582 | 0.1135 | 0.0267 | 1.87 |
| 47 | 10.76 | 0.0179 | 0.0425 | 0.0827 | 0.1660 | 0.763 |
| 48 | 10.76 | 0.0255 | 0.0620 | 0.1209 | 0.1569 | 0.727 |

Over the whole mesh at 300 K, with the branches numbered by frequency and the means weighted by heat capacity:

| Branch | Mean THz | Heat capacity (kJ/(m³ K)) | Mean speed (km/s) | Mean width (THz) | Particle conductivity (mW/(m K)) |
| --- | --- | --- | --- | --- | --- |
| 1 | 0.62 | 36.3 | 0.832 | 0.0299 | 120.8 |
| 2 | 0.76 | 36.3 | 0.755 | 0.0469 | 96.8 |
| 3 | 0.90 | 36.3 | 0.472 | 0.0660 | 56.8 |
| 4 | 1.01 | 36.4 | 0.446 | 0.0554 | 14.6 |
| 5 | 1.15 | 36.4 | 0.470 | 0.0570 | 13.6 |
| 6 | 1.28 | 36.3 | 0.640 | 0.0648 | 23.2 |
| 7 | 1.38 | 36.3 | 0.631 | 0.0593 | 21.5 |
| 8 | 1.53 | 36.3 | 0.703 | 0.0718 | 27.5 |
| 9 | 1.66 | 36.2 | 0.675 | 0.1176 | 12.2 |
| 10 | 1.78 | 36.2 | 0.666 | 0.1345 | 10.6 |
| 11 | 1.91 | 36.2 | 0.818 | 0.1261 | 24.4 |
| 12 | 2.04 | 36.1 | 0.824 | 0.1245 | 17.2 |
| 13 | 2.20 | 36.1 | 0.803 | 0.1399 | 11.5 |
| 14 | 2.36 | 36.0 | 0.695 | 0.1649 | 9.5 |
| 15 | 2.58 | 35.9 | 0.926 | 0.2023 | 22.3 |
| 16 | 2.77 | 35.9 | 0.744 | 0.1720 | 9.1 |
| 17 | 2.92 | 35.8 | 0.798 | 0.2130 | 9.3 |
| 18 | 3.11 | 35.7 | 0.756 | 0.2326 | 8.0 |
| 19 | 3.29 | 35.6 | 0.494 | 0.1687 | 4.1 |
| 20 | 3.43 | 35.6 | 0.572 | 0.1519 | 5.7 |
| 21 | 3.61 | 35.5 | 0.430 | 0.1698 | 2.6 |
| 22 | 3.82 | 35.3 | 0.547 | 0.1047 | 7.5 |
| 23 | 4.06 | 35.2 | 0.403 | 0.0804 | 5.8 |
| 24 | 4.32 | 35.0 | 0.616 | 0.2182 | 7.2 |
| 25 | 4.50 | 34.9 | 0.523 | 0.1177 | 6.3 |
| 26 | 4.67 | 34.8 | 0.414 | 0.1306 | 4.3 |
| 27 | 4.91 | 34.6 | 0.434 | 0.0981 | 4.7 |
| 28 | 5.00 | 34.6 | 0.480 | 0.0927 | 5.5 |
| 29 | 5.13 | 34.5 | 0.393 | 0.1170 | 3.5 |
| 30 | 5.23 | 34.4 | 0.316 | 0.1125 | 2.1 |
| 31 | 5.44 | 34.2 | 0.201 | 0.1076 | 0.9 |
| 32 | 5.65 | 34.1 | 0.267 | 0.0903 | 1.7 |
| 33 | 7.73 | 32.1 | 0.846 | 0.1743 | 9.3 |
| 34 | 8.11 | 31.7 | 0.161 | 0.2446 | 0.3 |
| 35 | 8.32 | 31.5 | 0.579 | 0.1612 | 4.1 |
| 36 | 8.76 | 31.0 | 0.354 | 0.1416 | 1.9 |
| 37 | 8.94 | 30.8 | 0.328 | 0.1569 | 1.8 |
| 38 | 9.14 | 30.6 | 0.426 | 0.2197 | 2.5 |
| 39 | 9.37 | 30.3 | 0.362 | 0.1218 | 2.4 |
| 40 | 9.53 | 30.1 | 0.419 | 0.1130 | 3.8 |
| 41 | 9.92 | 29.7 | 0.411 | 0.1105 | 2.7 |
| 42 | 10.13 | 29.4 | 0.349 | 0.1079 | 2.1 |
| 43 | 10.25 | 29.3 | 0.227 | 0.2405 | 0.5 |
| 44 | 10.37 | 29.1 | 0.278 | 0.1340 | 1.3 |
| 45 | 10.46 | 29.0 | 0.289 | 0.1190 | 1.5 |
| 46 | 10.61 | 28.8 | 0.395 | 0.1061 | 2.8 |
| 47 | 10.75 | 28.7 | 0.256 | 0.1691 | 0.8 |
| 48 | 10.85 | 28.5 | 0.287 | 0.1640 | 1.3 |

The heat capacity comes to 1.62 MJ/(m³ K), and the last column to 0.610 W/(m K). The mean mode moves at 0.53 km/s and has a width of 0.13 THz, against a mean spacing between branches of 10.99/48 = 0.23 THz. Weighted by the particle conductivity, the median speed is 1.27 km/s, the median lifetime 3.8 ps and the median mean free path 5.1 nm.

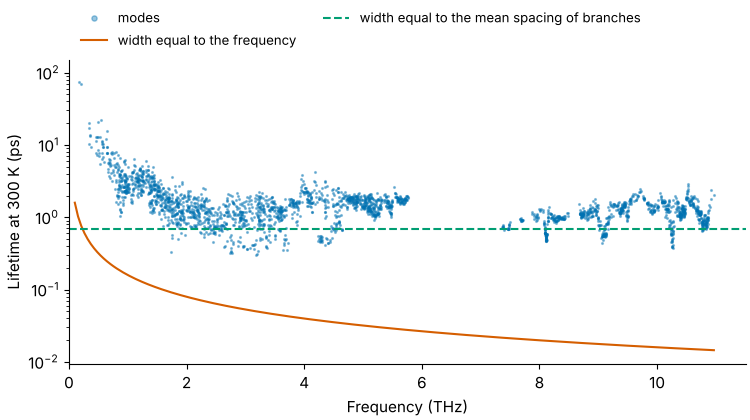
The lifetimes at 300 K of 2,500 modes of S4, picked at random from the mesh's distinct wave vectors. Modes below the dashed line overlap their neighbours, as do some above it where branches crowd. Below the solid line a mode would hardly oscillate, and none of those drawn lies there.

#### The conductivity

Conductivities are in W/(m K). x, y and z are the Cartesian axes in which the conventional cell's unit vectors are a = (0.302, −0.953, −0.001), b = (−1.000, 0.000, 0.000), c = (0.228, 0.158, −0.961).

| T (K) | xx | yy | zz | yz | xz | xy | Mean as particles | Mean between branches | Mean in total | Width ÷ frequency, capped at 100%, mean by heat capacity |
| --- | --- | --- | --- | --- | --- | --- | --- | --- | --- | --- |
| 50 | 4.838 | 2.483 | 2.785 | 0.271 | 0.372 | 0.369 | 3.330 | 0.039 | 3.369 | 0.8% |
| 100 | 2.753 | 1.216 | 1.405 | 0.176 | 0.206 | 0.191 | 1.707 | 0.085 | 1.791 | 1.5% |
| 150 | 2.006 | 0.848 | 1.003 | 0.143 | 0.151 | 0.139 | 1.170 | 0.116 | 1.286 | 2.0% |
| 200 | 1.614 | 0.672 | 0.809 | 0.124 | 0.122 | 0.113 | 0.894 | 0.138 | 1.032 | 2.5% |
| 300 | 1.206 | 0.501 | 0.616 | 0.101 | 0.092 | 0.086 | 0.610 | 0.165 | 0.775 | 3.6% |
| 400 | 0.995 | 0.418 | 0.521 | 0.088 | 0.075 | 0.071 | 0.463 | 0.181 | 0.645 | 4.7% |
| 500 | 0.865 | 0.370 | 0.465 | 0.078 | 0.064 | 0.062 | 0.374 | 0.193 | 0.567 | 5.9% |
| 600 | 0.778 | 0.339 | 0.429 | 0.071 | 0.056 | 0.055 | 0.313 | 0.202 | 0.515 | 7.0% |
| 750 | 0.689 | 0.309 | 0.394 | 0.063 | 0.047 | 0.047 | 0.252 | 0.212 | 0.464 | 8.7% |
| 900 | 0.630 | 0.291 | 0.372 | 0.057 | 0.041 | 0.041 | 0.211 | 0.220 | 0.431 | 10.5% |

At 300 K the principal values are 0.441, 0.649 and 1.23, and the terms between branches give 21% of the mean. From 300 to 600 K the mean goes as T to the power −0.59, where particles with a classical heat capacity would give −1. The value at 50 K hangs on few modes, and is the least sure.

With the heat capacity C, the mean conductivity gives the diffusivity κ/C, which sets how fast a change of temperature spreads, and the effusivity √(κC), which sets how much heat a surface takes up.

| T (K) | κ (W/(m K)) | C (MJ/(m³ K)) | Diffusivity (mm²/s) | Effusivity (W √s/(m² K)) |
| --- | --- | --- | --- | --- |
| 100 | 1.79 | 1.09 | 1.64 | 1400 |
| 300 | 0.775 | 1.62 | 0.478 | 1120 |
| 600 | 0.515 | 1.71 | 0.300 | 940 |

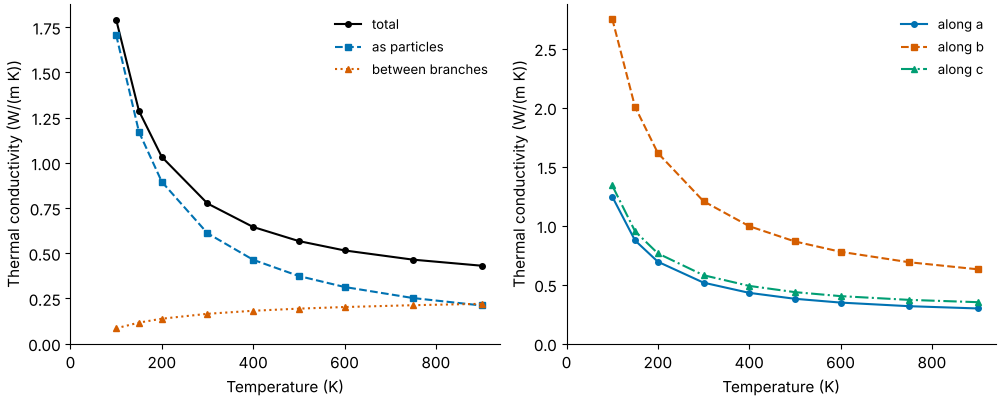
The lattice's thermal conductivity of S4, from the first run (on a mesh, with Lorentzian lines), as the mean over directions with its two parts (left), and in total along the conventional cell's axes (right).

#### Which phonons carry it

| Frequency (THz) | Particle conductivity at 300 K (mW/(m K)) |
| --- | --- |
| 0.00 to 0.55 | 153.7 |
| 0.55 to 1.10 | 142.4 |
| 1.10 to 1.65 | 85.5 |
| 1.65 to 2.20 | 62.2 |
| 2.20 to 2.75 | 41.2 |
| 2.75 to 3.30 | 26.6 |
| 3.30 to 3.85 | 13.3 |
| 3.85 to 4.40 | 17.9 |
| 4.40 to 4.95 | 15.1 |
| 4.95 to 5.49 | 11.1 |
| 5.49 to 6.04 | 1.7 |
| 6.04 to 6.59 | 0.0 |
| 6.59 to 7.14 | 0.0 |
| 7.14 to 7.69 | 3.6 |
| 7.69 to 8.24 | 6.6 |
| 8.24 to 8.79 | 4.9 |
| 8.79 to 9.34 | 6.0 |
| 9.34 to 9.89 | 6.0 |
| 9.89 to 10.44 | 5.9 |
| 10.44 to 10.99 | 6.1 |

| Mean free path up to (nm) | Share of the particle conductivity |
| --- | --- |
| 0.24 | 0.4% |
| 0.48 | 3.2% |
| 0.96 | 13.3% |
| 1.9 | 28.9% |
| 3.9 | 43.4% |
| 7.7 | 59.2% |
| 15 | 71.1% |
| 31 | 83.6% |
| 62 | 91.6% |

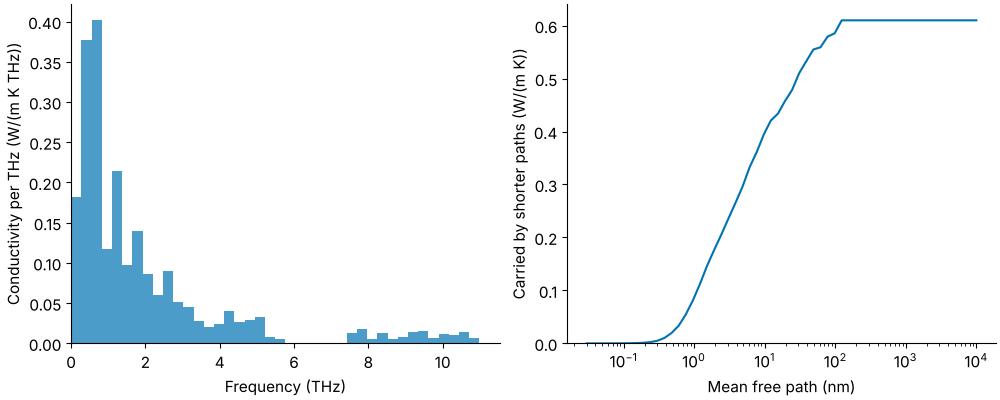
Which phonons of S4 carry the particle part of the conductivity at 300 K, by frequency (left) and accumulated over mean free path (right). Half of it comes from under 1.2 THz, and half from paths shorter than 5.1 nm.

Walls a distance L apart add a rate of about v/L to each mode. This is the mean conductivity with them, taking the terms between branches as unchanged, beside that of an isotopically pure crystal.

| T (K) | Large crystal | L = 10 nm | L = 30 nm | L = 100 nm | L = 1,000 nm | No isotopes |
| --- | --- | --- | --- | --- | --- | --- |
| 100 | 1.79 | 0.714 | 1.03 | 1.35 | 1.71 | 1.85 |
| 300 | 0.775 | 0.531 | 0.630 | 0.707 | 0.765 | 0.798 |
| 600 | 0.515 | 0.426 | 0.467 | 0.495 | 0.513 | 0.523 |

#### Convergence

At 300 K, as means over directions in W/(m K):

| Run | Wave vectors | Range of the constants (Å) | As particles | Between branches | Total |
| --- | --- | --- | --- | --- | --- |
| Main | 486 | 6.22 | 0.610 | 0.165 | 0.775 |
| Coarser mesh | 196 | 6.22 | 0.551 | 0.168 | 0.719 |
| Coarser mesh and shorter range | 196 | 5.10 | 0.586 | 0.167 | 0.753 |

The runs' differences give an error bar on the mean at 300 K. Where the finer mesh gives more, what a mesh misses is taken to go as its spacing.

| Source | Arithmetic | Change (W/(m K)) |
| --- | --- | --- |
| Mesh, carried on to an endless one | (0.775 − 0.719)/(∛(486/196) − 1) | 0.158 |
| Range of the constants | 0.753 − 0.719 | 0.034 |

The root of the sum of their squares is 0.162 W/(m K).

A finite mesh misses the longest sound waves, and relaxation times treat collisions that keep the crystal momentum as if they resisted the flow. Both tend to make the value too low, and leaving out four-phonon scattering and defects makes it too high.

### The polymorph's values

At 300 K the mean is 0.77 ± 0.16 W/(m K). That bar is the mean's alone, and covers the mesh and the range of the third-order constants, but those constants weren't tested against DFT for S4. It doesn't cover the harmonic supercell's size, four-phonon scattering, the shift of frequencies with temperature or defects, which may matter more.

At 300 K S4 conducts 0.516, 1.21 and 0.579 W/(m K) along its conventional axes a, b and c. Half of its particle part comes from mean free paths under 5.1 nm, and grains of 30 nm would bring the mean down to 0.630 W/(m K).

The formula for the coherence counts beating within one layer, chain or molecular unit as flow, even where no force joins that unit to the next. So it can overstate the conductivity across weak bonds, and with it the mean, which the bar doesn't cover. For Tl in S4 48% of the rms force isn't harmonic at 300 K, so that element's motion is rough from there. No separate long-range electric term is added to the phonons, so the splitting of longitudinal from transverse optical modes is missing at Γ and rough near it. The values are for a perfect crystal, and assume that the phase survives at each temperature.



Further known sources of error: the Lorentzian lines, which overstate the terms between branches.

## Powder patterns and thermal motion of polymorph S4

DFT here is VASP in r²SCAN+rVV10.

The phonons here are calculated in the learned interatomic potential that was used for the structure search.

A powder pattern is how a laboratory would recognise the phase. The lines' places follow from the cell by Bragg's law, λ = 2d sin θ, and their strengths from the structure factor F = Σ f·exp(−2π² g·U·g)·exp(2πi g·r), summed over the atoms. Here g is the reciprocal vector of length 1/d, r an atom's place, U its tensor of mean square displacements, and f its scattering strength. For X-rays f starts at the atomic number and falls with sin θ/λ, and for neutrons it's a fixed length, which doesn't grow with the atomic number. Both come from standard tables for neutral, natural atoms. The wavelength is set to λ = 1.5406 Å (copper Kα₁) throughout.

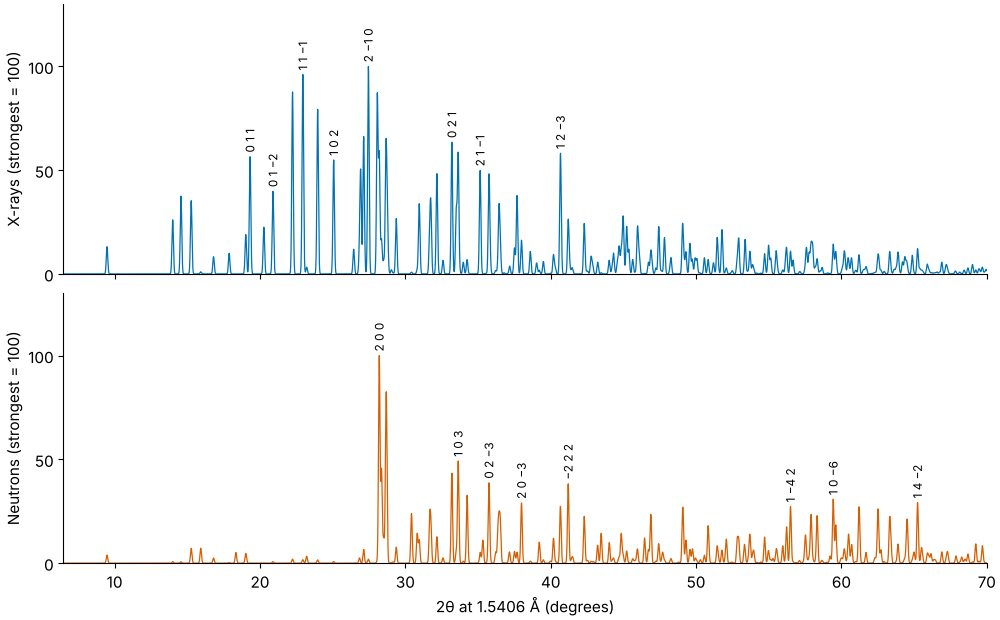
The calculated powder pattern of S4, for X-rays (top) and neutrons (bottom). Lines are given a full width of 0.12°, and some strong peaks are labelled, in the conventional cell of S4, by the reflection that adds the most at their top.

### Polymorph S4

DFT's static cell, in P-1, has a = 6.511, b = 6.539 and c = 9.595 Å, with α = 103.0°, β = 93.0° and γ = 105.9°. The thermal strain comes from the learned potential's phonons in twelve strained cells. To first order it is the elastic compliance times Σ E·γ/V, where E is a mode's energy with its zero-point part, γ its Grüneisen tensor and V the volume. At 300 K that gives 2.26%, 0.33% and 0.49% along a, b and c. The cell then has a = 6.657, b = 6.558 and c = 9.642 Å, with α = 103.0°, β = 92.8° and γ = 106.9°, which is 2.6% larger in volume. The fractional coordinates are left as DFT's.

#### Thermal motion

An atom of mass m has U = Σ E·e·e*/(m·ω²), averaged over the mesh's wave vectors and summed over the branches, where E is a mode's energy with its zero-point part and e the atom's part of its eigenvector. These come from the learned potential's harmonic phonons, on a mesh of 12×12×8. A finite mesh misses a little of the longest waves' motion. At 300 K the distinct sites have the following, in Å², with B = 8π²U for the mean.

| Element and Wyckoff letter | x | y | z | Least U | Middle | Greatest | Mean U | B |
| --- | --- | --- | --- | --- | --- | --- | --- | --- |
| Cl i | 0.7444 | 0.6987 | 0.5368 | 0.0114 | 0.0172 | 0.0288 | 0.0191 | 1.51 |
| Cl i | 0.6933 | 0.5320 | 0.1813 | 0.0145 | 0.0270 | 0.0441 | 0.0285 | 2.25 |
| Cl i | 0.7168 | 0.0491 | 0.2112 | 0.0141 | 0.0164 | 0.0395 | 0.0233 | 1.84 |
| Cl i | 0.7654 | 0.2096 | 0.5565 | 0.0130 | 0.0175 | 0.0239 | 0.0181 | 1.43 |
| Cl i | 0.1991 | 0.9134 | 0.1170 | 0.0211 | 0.0280 | 0.0305 | 0.0265 | 2.10 |
| Pd d | 0.5000 | 0.0000 | 0.0000 | 0.0123 | 0.0155 | 0.0236 | 0.0171 | 1.35 |
| Pd i | 0.2677 | 0.6251 | 0.6314 | 0.0109 | 0.0146 | 0.0176 | 0.0143 | 1.13 |
| Pd b | 0.0000 | 0.0000 | 0.5000 | 0.0090 | 0.0137 | 0.0161 | 0.0129 | 1.02 |
| Tl i | 0.8309 | 0.6002 | 0.8672 | 0.0320 | 0.0348 | 0.0396 | 0.0355 | 2.80 |

| T (K) | Mean U of Cl | Mean U of Pd | Mean U of Tl |
| --- | --- | --- | --- |
| 0 | 0.0036 | 0.0017 | 0.0024 |
| 100 | 0.0086 | 0.0052 | 0.0120 |
| 200 | 0.0157 | 0.0099 | 0.0237 |
| 300 | 0.0231 | 0.0147 | 0.0355 |
| 400 | 0.0306 | 0.0195 | 0.0473 |
| 600 | 0.0457 | 0.0292 | 0.0708 |
| 900 | 0.0684 | 0.0437 | 0.1062 |

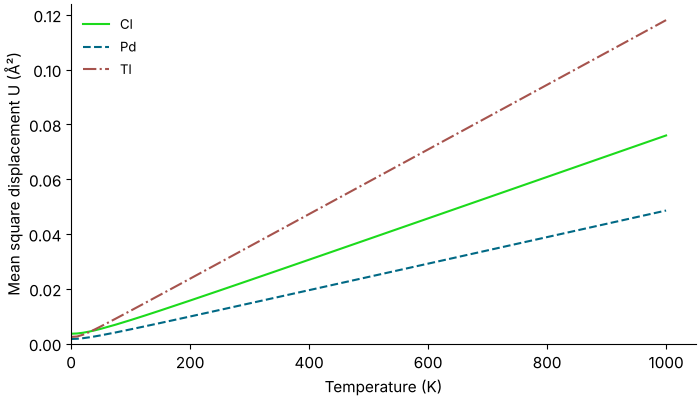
The harmonic mean square displacement along one direction in S4, averaged over directions and over each element's atoms. What remains at 0 K is zero-point motion.

#### The strongest X-ray line, worked through

For 2 −1 0, d = 3.2458 Å, so 2θ = 27.46° and sin θ/λ = 0.1540 per Å. Each element's sum is over its atoms in the calculated cell of 16, and holds their phases and thermal factors.

| Element | f (electrons) | Sum, real part | Imaginary part |
| --- | --- | --- | --- |
| Cl | 13.46 | −2.536 | 0.000 |
| Pd | 40.11 | 3.579 | 0.000 |
| Tl | 72.57 | 1.727 | 0.000 |

Adding f times each sum gives |F| = 234.7 electrons. The line's strength is |F|² times the number of equivalent reflections, 2, times the Lorentz and polarisation factor (1 + cos²2θ)/(sin²θ·cos θ) = 32.7. Neutrons have the same form without the factor 1 + cos²2θ.

#### Lines

From 2θ = 3.1° to 70°, 255 distinct reflections reach 1% of the strongest for X-rays or for neutrons. These are the 150 strongest. Reflections that overlap are listed apart.

| h k l | d (Å) | 2θ (°) | Equivalents | X-ray F (electrons) | X-ray strength (strongest = 100) | Neutron F (fm) | Neutron strength (strongest = 100) |
| --- | --- | --- | --- | --- | --- | --- | --- |
| 0 0 1 | 9.3231 | 9.48 | 2 | 28.5 | 13.1 | 6.0 | 3.9 |
| 1 0 0 | 6.3228 | 14.00 | 2 | 59.7 | 26.1 | 3.8 | 0.7 |
| 0 1 0 | 6.0763 | 14.57 | 2 | 74.5 | 37.5 | 3.9 | 0.7 |
| 0 1 −1 | 5.7986 | 15.27 | 2 | 75.9 | 35.3 | 13.1 | 7.1 |
| 1 0 −1 | 5.5605 | 15.93 | 2 | 13.5 | 1.0 | 13.7 | 7.2 |
| 1 −1 0 | 5.2713 | 16.81 | 2 | 40.6 | 8.3 | 8.5 | 2.5 |
| 1 0 1 | 4.9571 | 17.88 | 2 | 47.4 | 10.0 | 2.9 | 0.3 |
| 1 −1 1 | 4.8325 | 18.34 | 2 | 2.0 | 0.0 | 13.3 | 5.2 |
| 0 0 2 | 4.6615 | 19.02 | 2 | 69.6 | 18.9 | 13.2 | 4.7 |
| 0 1 1 | 4.5912 | 19.32 | 2 | 122.2 | 56.5 | 0.7 | 0.0 |
| −1 1 1 | 4.3783 | 20.27 | 2 | 81.0 | 22.5 | 1.6 | 0.1 |
| 0 1 −2 | 4.2484 | 20.89 | 2 | 111.3 | 39.8 | 5.6 | 0.7 |
| 1 0 −2 | 3.9942 | 22.24 | 2 | 176.1 | 87.7 | 9.8 | 1.9 |
| 1 1 −1 | 3.8724 | 22.95 | 2 | 190.5 | 96.1 | 9.4 | 1.7 |
| 1 −1 2 | 3.7098 | 23.97 | 2 | 181.1 | 79.3 | 9.5 | 1.6 |
| 1 0 2 | 3.5492 | 25.07 | 2 | 158.0 | 54.9 | 6.8 | 0.7 |
| 1 1 −2 | 3.3676 | 26.45 | 2 | 77.9 | 11.9 | 1.2 | 0.0 |
| 0 1 2 | 3.3186 | 26.84 | 2 | 71.4 | 9.7 | 13.5 | 2.5 |
| −1 1 2 | 3.3085 | 26.93 | 2 | 159.0 | 47.8 | 0.5 | 0.0 |
| 1 1 1 | 3.2837 | 27.13 | 2 | 188.5 | 66.1 | 22.0 | 6.6 |
| 2 −1 0 | 3.2458 | 27.46 | 2 | 234.7 | 100.0 | 12.0 | 1.9 |
| 1 −2 1 | 3.1763 | 28.07 | 2 | 222.3 | 85.5 | 8.0 | 0.8 |
| 2 0 0 | 3.1614 | 28.20 | 2 | 181.1 | 56.2 | 88.9 | 100.0 |
| 1 −2 0 | 3.1445 | 28.36 | 2 | 97.8 | 16.2 | 59.8 | 44.8 |
| 0 2 −1 | 3.1289 | 28.50 | 2 | 59.6 | 5.9 | 30.3 | 11.4 |
| 2 0 −1 | 3.1128 | 28.66 | 2 | 154.9 | 39.8 | 54.0 | 35.7 |
| 0 0 3 | 3.1077 | 28.70 | 2 | 135.4 | 30.3 | 67.8 | 56.2 |
| 0 1 −3 | 3.0997 | 28.78 | 2 | 102.1 | 17.1 | 1.7 | 0.0 |
| 0 2 0 | 3.0381 | 29.37 | 2 | 130.2 | 26.7 | 25.7 | 7.7 |
| 1 0 −3 | 2.9357 | 30.42 | 2 | 24.5 | 0.9 | 46.8 | 24.0 |
| 0 2 −2 | 2.8993 | 30.82 | 2 | 35.5 | 1.8 | 36.4 | 14.1 |
| 2 0 1 | 2.8878 | 30.94 | 2 | 106.1 | 15.8 | 21.5 | 4.9 |
| 1 −2 2 | 2.8855 | 30.97 | 2 | 116.5 | 19.1 | 24.6 | 6.4 |
| 1 −1 3 | 2.8226 | 31.67 | 2 | 122.2 | 20.0 | 44.2 | 19.8 |
| −1 2 1 | 2.8154 | 31.76 | 2 | 149.6 | 29.8 | 40.5 | 16.6 |
| 2 0 −2 | 2.7803 | 32.17 | 2 | 193.2 | 48.3 | 36.0 | 12.8 |
| 1 1 −3 | 2.7454 | 32.59 | 2 | 72.4 | 6.6 | 16.2 | 2.5 |
| 0 2 1 | 2.6964 | 33.20 | 2 | 229.2 | 63.4 | 68.4 | 43.6 |
| 2 −1 2 | 2.6731 | 33.50 | 2 | 145.0 | 24.9 | 22.7 | 4.7 |
| 1 1 2 | 2.6700 | 33.54 | 2 | 78.3 | 7.2 | 6.5 | 0.4 |
| 1 0 3 | 2.6623 | 33.64 | 2 | 220.0 | 56.8 | 73.7 | 49.3 |
| 2 −2 0 | 2.6356 | 33.99 | 2 | 70.2 | 5.7 | 10.3 | 0.9 |
| 2 −2 1 | 2.6161 | 34.25 | 2 | 78.2 | 6.9 | 61.1 | 32.8 |
| −1 1 3 | 2.5519 | 35.14 | 2 | 135.0 | 19.4 | 4.0 | 0.1 |
| 2 1 −1 | 2.5510 | 35.15 | 2 | 169.8 | 30.8 | 24.6 | 5.1 |
| 1 2 −1 | 2.5383 | 35.33 | 2 | 6.6 | 0.0 | 36.6 | 11.1 |
| 0 2 −3 | 2.5095 | 35.75 | 2 | 206.7 | 43.9 | 68.7 | 38.3 |
| 2 1 0 | 2.5050 | 35.82 | 2 | 95.8 | 9.4 | 13.0 | 1.4 |
| 2 0 2 | 2.4786 | 36.21 | 2 | 40.5 | 1.6 | 25.9 | 5.3 |
| 1 −2 3 | 2.4685 | 36.37 | 2 | 53.8 | 2.9 | 40.6 | 13.0 |
| −2 2 1 | 2.4633 | 36.45 | 2 | 176.1 | 30.5 | 47.0 | 17.3 |
| 1 2 0 | 2.4576 | 36.53 | 2 | 103.5 | 10.5 | 47.8 | 17.8 |
| −1 2 2 | 2.3959 | 37.51 | 2 | 116.0 | 12.4 | 27.5 | 5.6 |
| 0 1 −4 | 2.3852 | 37.68 | 2 | 203.1 | 37.8 | 26.8 | 5.3 |
| 2 0 −3 | 2.3666 | 37.99 | 2 | 134.5 | 16.3 | 63.2 | 29.1 |
| 0 0 4 | 2.3308 | 38.60 | 2 | 111.8 | 10.9 | 11.6 | 1.0 |
| 2 1 1 | 2.3059 | 39.03 | 2 | 79.2 | 5.3 | 2.4 | 0.0 |
| 0 2 2 | 2.2956 | 39.21 | 2 | 45.8 | 1.8 | 38.5 | 10.2 |
| 1 0 −4 | 2.2799 | 39.49 | 2 | 85.4 | 6.0 | 15.5 | 1.6 |
| 1 2 1 | 2.2419 | 40.19 | 2 | 107.2 | 9.1 | 42.8 | 12.0 |
| 1 2 −3 | 2.2168 | 40.67 | 2 | 257.9 | 51.4 | 65.2 | 27.3 |
| 3 −1 0 | 2.2147 | 40.71 | 2 | 107.1 | 8.8 | 6.1 | 0.2 |
| −2 2 2 | 2.1891 | 41.20 | 2 | 184.7 | 25.6 | 78.2 | 38.4 |
| 2 −2 3 | 2.1346 | 42.31 | 2 | 182.5 | 23.6 | 61.2 | 22.5 |
| 3 0 −1 | 2.1124 | 42.77 | 2 | 106.9 | 7.9 | 12.1 | 0.9 |
| 2 0 3 | 2.0913 | 43.23 | 2 | 11.9 | 0.1 | 38.8 | 8.7 |
| 0 3 −1 | 2.0910 | 43.23 | 2 | 90.8 | 5.6 | 2.0 | 0.0 |
| 1 −2 4 | 2.0801 | 43.47 | 2 | 29.5 | 0.6 | 50.2 | 14.4 |
| 0 3 −2 | 2.0555 | 44.02 | 2 | 97.5 | 6.2 | 1.3 | 0.0 |
| 3 −2 0 | 2.0550 | 44.03 | 2 | 25.7 | 0.4 | 42.1 | 9.9 |
| 2 1 2 | 2.0422 | 44.32 | 2 | 121.6 | 9.4 | 20.2 | 2.2 |
| −3 1 2 | 2.0305 | 44.59 | 2 | 96.0 | 5.8 | 0.7 | 0.0 |
| 0 3 0 | 2.0254 | 44.71 | 2 | 143.7 | 12.9 | 21.7 | 2.6 |
| −1 2 3 | 2.0193 | 44.85 | 2 | 133.2 | 11.0 | 50.9 | 14.1 |
| 0 1 4 | 2.0139 | 44.98 | 2 | 195.4 | 23.5 | 25.5 | 3.5 |
| 2 −3 0 | 2.0115 | 45.03 | 2 | 91.3 | 5.1 | 6.6 | 0.2 |
| 3 0 1 | 2.0034 | 45.23 | 2 | 193.3 | 22.8 | 33.2 | 5.9 |
| 2 0 −4 | 1.9971 | 45.38 | 2 | 138.5 | 11.6 | 4.4 | 0.1 |
| −3 2 1 | 1.9862 | 45.64 | 2 | 108.2 | 7.0 | 19.3 | 2.0 |
| 1 −3 3 | 1.9730 | 45.96 | 2 | 146.9 | 12.7 | 18.5 | 1.8 |
| 3 −1 2 | 1.9716 | 46.00 | 2 | 129.5 | 9.8 | 16.9 | 1.5 |
| 2 2 −1 | 1.9677 | 46.09 | 2 | 119.4 | 8.3 | 0.7 | 0.0 |
| 1 2 −4 | 1.9531 | 46.46 | 2 | 20.6 | 0.2 | 48.9 | 12.2 |
| 0 2 3 | 1.9426 | 46.72 | 2 | 99.9 | 5.6 | 35.9 | 6.5 |
| 2 2 −2 | 1.9362 | 46.89 | 2 | 136.8 | 10.5 | 68.5 | 23.6 |
| 3 −2 2 | 1.9157 | 47.42 | 2 | 151.4 | 12.5 | 38.0 | 7.1 |
| 2 2 0 | 1.9145 | 47.45 | 2 | 144.7 | 11.4 | 23.5 | 2.7 |
| −2 2 3 | 1.9051 | 47.70 | 2 | 17.1 | 0.2 | 32.3 | 5.1 |
| −2 3 1 | 1.9005 | 47.82 | 2 | 153.0 | 12.6 | 13.0 | 0.8 |
| 2 −1 4 | 1.9000 | 47.84 | 2 | 97.4 | 5.1 | 11.5 | 0.6 |
| 0 3 1 | 1.8837 | 48.27 | 2 | 118.1 | 7.3 | 21.3 | 2.2 |
| 2 −2 4 | 1.8549 | 49.07 | 2 | 212.5 | 22.9 | 59.6 | 16.5 |
| 3 0 −3 | 1.8535 | 49.11 | 2 | 11.7 | 0.1 | 45.0 | 9.4 |
| 1 0 −5 | 1.8514 | 49.17 | 2 | 102.0 | 5.2 | 2.0 | 0.0 |
| −3 2 2 | 1.8469 | 49.30 | 2 | 144.9 | 10.5 | 49.2 | 11.2 |
| 2 −3 3 | 1.8377 | 49.56 | 2 | 135.2 | 9.0 | 0.9 | 0.0 |
| −3 1 3 | 1.8368 | 49.59 | 2 | 106.6 | 5.6 | 24.9 | 2.8 |
| 2 2 −3 | 1.8312 | 49.75 | 2 | 71.8 | 2.5 | 38.5 | 6.7 |
| 1 −1 5 | 1.8250 | 49.93 | 2 | 123.5 | 7.4 | 8.0 | 0.3 |
| 1 3 −2 | 1.8207 | 50.06 | 2 | 120.8 | 7.1 | 13.6 | 0.8 |
| 0 2 −5 | 1.8034 | 50.57 | 2 | 128.6 | 7.8 | 29.6 | 3.9 |
| 2 2 1 | 1.7949 | 50.83 | 2 | 120.5 | 6.8 | 63.5 | 17.7 |
| 2 0 4 | 1.7746 | 51.45 | 2 | 193.3 | 17.0 | 40.4 | 7.0 |
| 3 −3 1 | 1.7640 | 51.79 | 2 | 201.0 | 18.1 | 27.5 | 3.2 |
| 3 −2 3 | 1.7546 | 52.08 | 2 | 78.8 | 2.7 | 51.5 | 11.2 |
| 1 0 5 | 1.7316 | 52.83 | 2 | 99.2 | 4.2 | 51.0 | 10.7 |
| 1 2 3 | 1.7284 | 52.93 | 2 | 197.6 | 16.6 | 51.7 | 10.9 |
| −1 2 4 | 1.7167 | 53.32 | 2 | 41.0 | 0.7 | 43.3 | 7.6 |
| 3 1 −3 | 1.7151 | 53.37 | 2 | 197.0 | 16.2 | 24.3 | 2.4 |
| 1 2 −5 | 1.7054 | 53.70 | 2 | 162.1 | 10.8 | 57.0 | 13.0 |
| −1 1 5 | 1.6977 | 53.97 | 2 | 65.0 | 1.7 | 37.0 | 5.4 |
| −3 2 3 | 1.6763 | 54.71 | 2 | 157.2 | 9.8 | 57.0 | 12.6 |
| 3 0 −4 | 1.6688 | 54.98 | 2 | 110.2 | 4.7 | 38.6 | 5.7 |
| 1 3 1 | 1.6682 | 55.00 | 2 | 126.9 | 6.3 | 5.9 | 0.1 |
| 2 1 −5 | 1.6644 | 55.14 | 2 | 137.8 | 7.4 | 21.3 | 1.7 |
| −2 2 4 | 1.6543 | 55.50 | 2 | 166.0 | 10.5 | 37.3 | 5.3 |
| 2 2 2 | 1.6419 | 55.96 | 2 | 71.4 | 1.9 | 47.4 | 8.4 |
| 1 −4 1 | 1.6347 | 56.23 | 2 | 175.7 | 11.5 | 68.6 | 17.5 |
| 1 −4 2 | 1.6276 | 56.50 | 2 | 172.6 | 10.9 | 85.6 | 27.1 |
| 4 −2 0 | 1.6229 | 56.67 | 2 | 132.5 | 6.4 | 13.1 | 0.6 |
| 4 −2 1 | 1.6009 | 57.52 | 2 | 91.9 | 3.0 | 59.8 | 12.9 |
| −1 3 3 | 1.5990 | 57.60 | 2 | 181.4 | 11.6 | 20.0 | 1.4 |
| −4 1 2 | 1.5948 | 57.76 | 2 | 156.2 | 8.5 | 19.7 | 1.4 |
| 4 0 −1 | 1.5911 | 57.91 | 2 | 193.4 | 13.0 | 80.2 | 22.8 |
| 1 −3 5 | 1.5887 | 58.01 | 2 | 143.5 | 7.1 | 2.5 | 0.0 |
| 2 −4 2 | 1.5882 | 58.03 | 2 | 133.3 | 6.1 | 22.9 | 1.9 |
| 3 −2 4 | 1.5807 | 58.33 | 2 | 96.3 | 3.2 | 52.4 | 9.7 |
| 4 0 0 | 1.5807 | 58.33 | 2 | 108.5 | 4.0 | 61.1 | 13.1 |
| 1 0 −6 | 1.5539 | 59.43 | 2 | 185.8 | 11.3 | 93.4 | 29.8 |
| 0 2 −6 | 1.5498 | 59.61 | 2 | 146.9 | 7.0 | 70.5 | 16.9 |
| 4 −2 2 | 1.5363 | 60.19 | 2 | 167.7 | 9.0 | 42.0 | 5.9 |
| −4 2 2 | 1.5291 | 60.50 | 2 | 111.1 | 3.9 | 59.9 | 11.9 |
| 2 2 −5 | 1.5246 | 60.69 | 2 | 147.4 | 6.8 | 45.8 | 6.9 |
| −1 4 1 | 1.5133 | 61.20 | 2 | 154.0 | 7.3 | 73.5 | 17.7 |
| 1 2 4 | 1.5125 | 61.23 | 2 | 89.2 | 2.4 | 59.3 | 11.5 |
| 3 −4 1 | 1.4845 | 62.52 | 2 | 140.6 | 5.8 | 77.4 | 19.0 |
| −1 2 5 | 1.4803 | 62.72 | 2 | 78.1 | 1.8 | 45.0 | 6.4 |
| 1 0 6 | 1.4677 | 63.32 | 2 | 186.4 | 9.9 | 81.3 | 20.5 |
| 3 −4 2 | 1.4658 | 63.41 | 2 | 47.7 | 0.6 | 46.4 | 6.7 |
| 3 2 1 | 1.4558 | 63.89 | 2 | 174.0 | 8.4 | 54.5 | 9.1 |
| 0 4 −4 | 1.4497 | 64.20 | 2 | 143.8 | 5.7 | 6.8 | 0.1 |
| 4 0 2 | 1.4439 | 64.48 | 2 | 137.6 | 5.2 | 57.1 | 9.9 |
| 2 −4 4 | 1.4427 | 64.54 | 2 | 45.3 | 0.6 | 56.3 | 9.6 |
| 2 3 −4 | 1.4360 | 64.88 | 2 | 160.4 | 6.9 | 20.4 | 1.2 |
| 1 4 −2 | 1.4290 | 65.24 | 2 | 199.5 | 10.6 | 96.2 | 27.6 |
| 3 2 −4 | 1.4238 | 65.51 | 2 | 71.9 | 1.4 | 48.4 | 6.9 |
| −2 1 6 | 1.3974 | 66.90 | 2 | 149.7 | 5.7 | 42.5 | 5.2 |
| 4 0 −4 | 1.3901 | 67.30 | 2 | 78.1 | 1.5 | 41.3 | 4.9 |
| 0 4 −5 | 1.3558 | 69.24 | 2 | 90.8 | 1.9 | 58.4 | 9.3 |
| −3 2 5 | 1.3481 | 69.70 | 2 | 34.8 | 0.3 | 47.0 | 6.0 |

### Limits

As a test, six supercells were drawn from the harmonic phonons' own distribution of displacements, with zero-point motion. This is the rms force that the harmonic constants miss in them, as a share of the whole, at the first of 100, 300 and 600 K where it passes 40%. The test's supercell is smaller than the phonons', and has harmonic constants of its own. A large share need not shift an element's mean frequency much.

| T (K) | All atoms of S4 | Cl | Pd | Tl |
| --- | --- | --- | --- | --- |
| 300 | 25% | 25% | 21% | 48% |

Texture, absorption, anomalous scattering and diffuse scattering are left out. For Tl in S4 48% of the rms force isn't harmonic at 300 K, so that element's motion is rough from there. No separate long-range electric term is added to the phonons, so the splitting of longitudinal from transverse optical modes is missing at Γ and rough near it.



Further known sources of error: the form of the fit or interpolation.

## Carrier masses of TlPd2Cl5 (S4)

The bands are VASP's, in r²SCAN, with a Hubbard U where the polymorph has one.

The values are those of state S4, which stands for the polymorph.

### The bands

The cell, in Å, is the one relaxed in r²SCAN+rVV10, with 16 atoms. Tensors below are in its Cartesian frame, directions in square brackets are the nearest short multiples of its vectors, within 8°, and k-points are fractions of its reciprocal vectors.

```
    6.5381     0.1073     0.0376
   -1.8905     6.2293     0.1216
   -2.1934    -1.3790     9.2386
```

The density was found in r²SCAN without spin–orbit coupling, in VASP, with plane waves to 500 eV on a 4×4×3 mesh. rVV10, which serves the forces, is left out.

VASP printed these iterations, with the energy, its change and the residuals:

```
       N       E                     dE             d eps       ncg     rms          rms(c)
DAV:   1    -0.265375793019E+03   -0.26538E+03   -0.34519E+00  7440   0.202E+01    0.367E+00
DAV:   2    -0.265178844621E+03    0.19695E+00   -0.87107E-01  8704   0.143E+01    0.210E+00
DAV:   3    -0.265180962290E+03   -0.21177E-02   -0.16846E-01  8506   0.472E+00    0.150E+00
DAV:   4    -0.265182998989E+03   -0.20367E-02   -0.30355E-02 10128   0.149E+00    0.906E-01
DAV:   5    -0.265184328459E+03   -0.13295E-02   -0.66324E-03  8837   0.497E-01    0.240E-01
DAV:   6    -0.265184110129E+03    0.21833E-03   -0.19572E-03  9976   0.434E-01    0.977E-02
DAV:   7    -0.265184123612E+03   -0.13483E-04   -0.35467E-04  7221   0.142E-01    0.456E-02
DAV:   8    -0.265184116510E+03    0.71023E-05   -0.30625E-05  3472   0.893E-02    0.197E-02
DAV:   9    -0.265184120095E+03   -0.35848E-05   -0.21950E-05  3429   0.497E-02    0.681E-03
DAV:  10    -0.265184121527E+03   -0.14324E-05   -0.13677E-05  3432   0.325E-02
   1 F= -.26518412E+03 E0= -.26518412E+03  d E =-.324427E-13
```

Transport needs the bands' slopes within a few kT of each edge, which a uniform mesh smooths over where a valley is narrow. So the levels were found on an 8×8×6 mesh, and its spacing was then halved, up to three times, wherever a band bends sharply near an edge. That gave 289 distinct k-points, 196 of them on the uniform mesh. 13 valence and 4 conduction bands come within 1.2 eV of the edges, and BoltzTraP2 fitted each by a Fourier series that reaches 103 Å in real space. The density, the levels and the fit took 2173 s on 16 CPUs (AMD EPYC).

These are the levels in eV that VASP returned at the 160 k-points that come nearest to either edge, with the nearest first. V1 is the highest valence level and C1 the lowest conduction level.

| k | V3 | V2 | V1 | C1 | C2 | C3 |
| --- | --- | --- | --- | --- | --- | --- |
| (0.5, 0.5, 0.5) | 1.8282 | 2.0106 | 2.2397 | 3.2057 | 3.3446 | 3.6959 |
| (0.5, 0.5, 0.417) | 1.8299 | 2.0074 | 2.2378 | 3.1959 | 3.3596 | 3.6866 |
| (0.438, −0.438, 0.333) | 1.8231 | 2.0012 | 2.2106 | 3.1548 | 3.4316 | 3.6805 |
| (0.438, −0.438, 0.25) | 1.8245 | 1.9886 | 2.2040 | 3.1593 | 3.4406 | 3.6495 |
| (0.5, 0.5, 0.333) | 1.8342 | 1.9982 | 2.2324 | 3.1830 | 3.3867 | 3.6601 |
| (0.5, 0.438, −0.417) | 1.8230 | 2.0098 | 2.2298 | 3.2071 | 3.3576 | 3.6945 |
| (0.5, 0.438, 0.5) | 1.8262 | 2.0074 | 2.2296 | 3.2207 | 3.3480 | 3.6936 |
| (0.438, 0.5, 0.333) | 1.8380 | 1.9933 | 2.2146 | 3.1649 | 3.4406 | 3.6584 |
| (0.375, −0.438, 0.333) | 1.8225 | 1.9861 | 2.1618 | 3.1660 | 3.5150 | 3.6951 |
| (0.375, −0.375, 0.333) | 1.8005 | 1.9899 | 2.1458 | 3.1662 | 3.5138 | 3.7161 |
| (0.5, 0.438, −0.333) | 1.8232 | 2.0061 | 2.2255 | 3.1909 | 3.3804 | 3.6782 |
| (0.5, 0.438, 0.417) | 1.8327 | 1.9993 | 2.2254 | 3.2135 | 3.3698 | 3.6747 |
| (0.5, 0.5, 0.25) | 1.8394 | 1.9838 | 2.2244 | 3.1841 | 3.4052 | 3.6226 |
| (0.438, 0.5, 0.25) | 1.8410 | 1.9774 | 2.2078 | 3.1690 | 3.4525 | 3.6203 |
| (0.438, −0.375, 0.333) | 1.8052 | 2.0040 | 2.1885 | 3.1692 | 3.4337 | 3.6987 |
| (0.438, −0.438, 0.417) | 1.8214 | 2.0076 | 2.2134 | 3.1715 | 3.4113 | 3.6998 |
| (0.438, −0.375, 0.25) | 1.8040 | 1.9969 | 2.1814 | 3.1731 | 3.4406 | 3.6767 |
| (0.375, −0.438, 0.25) | 1.8237 | 1.9703 | 2.1574 | 3.1735 | 3.5138 | 3.6659 |
| (0.438, 0.5, 0.5) | 1.8328 | 2.0090 | 2.2186 | 3.2085 | 3.3870 | 3.6999 |
| (0.438, 0.5, 0.417) | 1.8350 | 2.0043 | 2.2183 | 3.1806 | 3.4157 | 3.6870 |
| (0.5, 0.438, 0.333) | 1.8403 | 1.9865 | 2.2179 | 3.2024 | 3.4034 | 3.6397 |
| (0.5, 0.438, −0.25) | 1.8248 | 1.9967 | 2.2176 | 3.1905 | 3.3955 | 3.6486 |
| (0.375, −0.375, 0.25) | 1.7990 | 1.9782 | 2.1413 | 3.1749 | 3.5115 | 3.6945 |
| (0.5, 0.5, 0.167) | 1.8446 | 1.9662 | 2.2157 | 3.2018 | 3.4064 | 3.5850 |
| (0.438, 0.5, −0.417) | 1.8327 | 2.0072 | 2.2154 | 3.2318 | 3.3716 | 3.6948 |
| (0.375, −0.375, 0.417) | 1.8002 | 1.9955 | 2.1452 | 3.1792 | 3.5067 | 3.7269 |
| (0.375, −0.438, 0.417) | 1.8222 | 1.9967 | 2.1616 | 3.1793 | 3.5057 | 3.7147 |
| (0.438, −0.438, 0.5) | 1.8221 | 2.0071 | 2.2118 | 3.2010 | 3.3886 | 3.7029 |
| (0.438, 0.5, −0.333) | 1.8356 | 1.9992 | 2.2092 | 3.2385 | 3.3794 | 3.6726 |
| (0.438, −0.438, 0.167) | 1.8256 | 1.9716 | 2.1949 | 3.1832 | 3.4362 | 3.6147 |
| (0.5, 0.5, 0.083) | 1.8502 | 1.9493 | 2.2088 | 3.2274 | 3.3923 | 3.5596 |
| (0.5, 0.438, 0.25) | 1.8465 | 1.9711 | 2.2087 | 3.2040 | 3.4269 | 3.5965 |
| (0.5, 0.438, −0.167) | 1.8262 | 1.9826 | 2.2080 | 3.2083 | 3.3959 | 3.6135 |
| (0.5, 0.5, 0) | 1.8540 | 1.9415 | 2.2062 | 3.2413 | 3.3815 | 3.5513 |
| (0.438, −0.438, −0.417) | 1.8273 | 1.9998 | 2.2062 | 3.2258 | 3.3807 | 3.6883 |
| (0.438, 0.438, 0.5) | 1.8375 | 2.0052 | 2.2056 | 3.2430 | 3.3934 | 3.6929 |
| (0.375, −0.312, 0.333) | 1.7754 | 1.9863 | 2.1198 | 3.1869 | 3.5214 | 3.7321 |
| (0.438, −0.375, 0.417) | 1.8049 | 2.0046 | 2.1908 | 3.1875 | 3.4168 | 3.7078 |
| (0.438, 0.438, −0.417) | 1.8329 | 2.0080 | 2.2044 | 3.2660 | 3.3690 | 3.6979 |
| (0.5, 0.375, −0.417) | 1.8121 | 2.0055 | 2.2022 | 3.2417 | 3.3656 | 3.6974 |
| (0.375, 0.5, 0.333) | 1.8384 | 1.9796 | 2.1623 | 3.1909 | 3.5258 | 3.6714 |
| (0.438, 0.5, −0.25) | 1.8408 | 1.9860 | 2.2010 | 3.2414 | 3.3938 | 3.6384 |
| (0.438, 0.5, 0.167) | 1.8450 | 1.9590 | 2.1993 | 3.1916 | 3.4475 | 3.5847 |
| (0.5, 0.375, 0.5) | 1.8187 | 1.9985 | 2.2003 | 3.2627 | 3.3582 | 3.6865 |
| (0.5, 0.438, 0.167) | 1.8501 | 1.9563 | 2.2001 | 3.2204 | 3.4280 | 3.5611 |
| (0.438, 0.438, −0.333) | 1.8299 | 2.0055 | 2.1995 | 3.2694 | 3.3716 | 3.6860 |
| (0.5, 0.438, −0.083) | 1.8274 | 1.9661 | 2.1993 | 3.2361 | 3.3856 | 3.5816 |
| (0.5, 0.375, −0.333) | 1.8088 | 2.0074 | 2.1986 | 3.2200 | 3.3863 | 3.6920 |
| (0.438, −0.438, −0.333) | 1.8359 | 1.9866 | 2.1979 | 3.2348 | 3.3952 | 3.6572 |
| (0.438, 0.438, 0.333) | 1.8440 | 1.9858 | 2.1973 | 3.2016 | 3.4600 | 3.6345 |
| (0.375, −0.312, 0.25) | 1.7725 | 1.9793 | 2.1153 | 3.1959 | 3.5185 | 3.7192 |
| (0.375, 0.5, 0.25) | 1.8395 | 1.9626 | 2.1575 | 3.1970 | 3.5268 | 3.6362 |
| (0.5, 0.438, 0.083) | 1.8488 | 1.9480 | 2.1946 | 3.2434 | 3.4047 | 3.5498 |
| (0.5, 0.438, 0) | 1.8387 | 1.9521 | 2.1943 | 3.2540 | 3.3828 | 3.5591 |
| (0.5, 0.375, 0.417) | 1.8276 | 1.9879 | 2.1934 | 3.2578 | 3.3876 | 3.6592 |
| (0.438, 0.5, −0.167) | 1.8465 | 1.9695 | 2.1928 | 3.2513 | 3.3980 | 3.6027 |
| (0.438, −0.312, 0.333) | 1.7822 | 1.9994 | 2.1524 | 3.2000 | 3.4472 | 3.7110 |
| (0.375, −0.312, 0.417) | 1.7747 | 1.9865 | 2.1187 | 3.2003 | 3.5160 | 3.7340 |
| (0.438, 0.438, −0.25) | 1.8292 | 1.9979 | 2.1915 | 3.2682 | 3.3836 | 3.6603 |
| (0.438, 0.5, 0.083) | 1.8507 | 1.9441 | 2.1914 | 3.2246 | 3.4259 | 3.5647 |
| (0.5, 0.375, −0.25) | 1.8068 | 2.0039 | 2.1906 | 3.2167 | 3.3989 | 3.6725 |
| (0.375, −0.375, 0.167) | 1.7975 | 1.9624 | 2.1326 | 3.2022 | 3.5016 | 3.6668 |
| (0.438, 0.438, 0.25) | 1.8446 | 1.9719 | 2.1892 | 3.2051 | 3.4761 | 3.5916 |
| (0.438, −0.438, −0.25) | 1.8450 | 1.9696 | 2.1885 | 3.2397 | 3.4147 | 3.6170 |
| (0.375, 0.5, 0.417) | 1.8391 | 1.9930 | 2.1633 | 3.2041 | 3.5134 | 3.6991 |
| (0.312, −0.375, 0.333) | 1.7954 | 1.9595 | 2.0856 | 3.2042 | 3.6180 | 3.7456 |
| (0.438, −0.375, 0.5) | 1.8072 | 1.9984 | 2.1876 | 3.2201 | 3.3988 | 3.7014 |
| (0.438, 0.5, −0.083) | 1.8510 | 1.9527 | 2.1874 | 3.2618 | 3.3938 | 3.5760 |
| (0.438, 0.5, 0) | 1.8534 | 1.9416 | 2.1868 | 3.2539 | 3.4013 | 3.5628 |
| (0.438, −0.438, 0.083) | 1.8307 | 1.9536 | 2.1857 | 3.2184 | 3.4216 | 3.5856 |
| (0.5, 0.375, 0.333) | 1.8348 | 1.9762 | 2.1831 | 3.2475 | 3.4294 | 3.6179 |
| (0.375, −0.438, 0.5) | 1.8243 | 2.0006 | 2.1573 | 3.2093 | 3.4880 | 3.7201 |
| (0.375, −0.375, 0.5) | 1.8017 | 1.9939 | 2.1393 | 3.2099 | 3.4927 | 3.7238 |
| (0.438, −0.438, −0.167) | 1.8518 | 1.9524 | 2.1807 | 3.2499 | 3.4205 | 3.5816 |
| (0.312, −0.312, 0.333) | 1.7690 | 1.9563 | 2.0727 | 3.2124 | 3.6233 | 3.7628 |
| (0.5, 0.375, −0.167) | 1.8060 | 1.9952 | 2.1799 | 3.2340 | 3.3982 | 3.6436 |
| (0.312, −0.375, 0.417) | 1.7952 | 1.9698 | 2.0813 | 3.2129 | 3.6251 | 3.7550 |
| (0.438, −0.375, −0.417) | 1.8167 | 1.9862 | 2.1794 | 3.2479 | 3.3968 | 3.6784 |
| (0.438, −0.438, 0) | 1.8443 | 1.9408 | 2.1790 | 3.2496 | 3.4082 | 3.5681 |
| (0.438, −0.438, −0.083) | 1.8529 | 1.9404 | 2.1771 | 3.2591 | 3.4111 | 3.5651 |
| (0.312, −0.438, 0.333) | 1.8194 | 1.9560 | 2.0933 | 3.2177 | 3.6191 | 3.7252 |
| (0.438, 0.375, −0.417) | 1.8261 | 2.0027 | 2.1730 | 3.3225 | 3.3728 | 3.6964 |
| (0.312, −0.312, 0.417) | 1.7691 | 1.9623 | 2.0681 | 3.2199 | 3.6296 | 3.7654 |
| (0.438, 0.375, 0.5) | 1.8318 | 1.9976 | 2.1723 | 3.2979 | 3.4086 | 3.6818 |
| (0.375, 0.5, 0.167) | 1.8439 | 1.9460 | 2.1493 | 3.2202 | 3.5152 | 3.6058 |
| (0.375, −0.25, 0.333) | 1.7648 | 1.9743 | 2.0872 | 3.2203 | 3.5370 | 3.7417 |
| (0.438, −0.312, 0.417) | 1.7825 | 1.9944 | 2.1541 | 3.2213 | 3.4332 | 3.7097 |
| (0.438, 0.375, −0.333) | 1.8191 | 2.0045 | 2.1692 | 3.3185 | 3.3741 | 3.6956 |
| (0.312, −0.438, 0.417) | 1.8196 | 1.9698 | 2.0898 | 3.2276 | 3.6259 | 3.7416 |
| (0.5, 0.375, 0.167) | 1.8365 | 1.9604 | 2.1630 | 3.2630 | 3.4552 | 3.5465 |
| (0.5, 0.375, 0) | 1.8182 | 1.9699 | 2.1616 | 3.2887 | 3.3860 | 3.5813 |
| (0.438, 0.375, −0.25) | 1.8124 | 2.0024 | 2.1612 | 3.3095 | 3.3875 | 3.6804 |
| (0.375, 0.5, 0.5) | 1.8405 | 2.0007 | 2.1608 | 3.2331 | 3.4914 | 3.7131 |
| (0.375, −0.312, 0.5) | 1.7740 | 1.9794 | 2.1114 | 3.2323 | 3.5053 | 3.7233 |
| (0.5, 0.312, −0.417) | 1.7944 | 1.9949 | 2.1581 | 3.2867 | 3.3883 | 3.6940 |
| (0.5, 0.312, −0.333) | 1.7882 | 2.0014 | 2.1556 | 3.2576 | 3.4076 | 3.6998 |
| (0.5, 0.312, 0.5) | 1.8023 | 1.9855 | 2.1544 | 3.3220 | 3.3765 | 3.6738 |
| (0.312, −0.375, 0.5) | 1.7978 | 1.9750 | 2.0712 | 3.2386 | 3.6221 | 3.7526 |
| (0.375, 0.438, 0.333) | 1.8387 | 1.9774 | 2.1425 | 3.2394 | 3.5453 | 3.6481 |
| (0.375, −0.438, −0.417) | 1.8304 | 1.9970 | 2.1498 | 3.2455 | 3.4695 | 3.7090 |
| (0.438, −0.312, 0.5) | 1.7864 | 1.9836 | 2.1492 | 3.2588 | 3.4183 | 3.6944 |
| (0.375, 0.5, −0.333) | 1.8449 | 1.9963 | 2.1487 | 3.2978 | 3.4491 | 3.6929 |
| (0.5, 0.312, −0.25) | 1.7855 | 2.0032 | 2.1479 | 3.2507 | 3.4180 | 3.6917 |
| (0.312, −0.312, 0.5) | 1.7662 | 1.9622 | 2.0572 | 3.2452 | 3.6271 | 3.7576 |
| (0.375, 0.438, 0.417) | 1.8429 | 1.9889 | 2.1456 | 3.2516 | 3.5294 | 3.6822 |
| (0.375, −0.375, −0.417) | 1.8115 | 1.9849 | 2.1292 | 3.2470 | 3.4803 | 3.7052 |
| (0.312, 0.5, 0.333) | 1.8321 | 1.9524 | 2.0897 | 3.2539 | 3.6264 | 3.7054 |
| (0.438, −0.312, −0.417) | 1.7986 | 1.9690 | 2.1384 | 3.2923 | 3.4201 | 3.6649 |
| (0.375, −0.25, 0.167) | 1.7647 | 1.9620 | 2.0754 | 3.2561 | 3.5241 | 3.7242 |
| (0.375, 0.5, −0.167) | 1.8539 | 1.9696 | 2.1337 | 3.3206 | 3.4418 | 3.6324 |
| (0.375, 0.5, 0) | 1.8558 | 1.9398 | 2.1328 | 3.2888 | 3.4628 | 3.5946 |
| (0.312, 0.5, 0.417) | 1.8344 | 1.9671 | 2.0877 | 3.2642 | 3.6319 | 3.7282 |
| (0.375, −0.25, 0.5) | 1.7444 | 1.9582 | 2.0773 | 3.2700 | 3.5252 | 3.7178 |
| (0.25, −0.375, 0.333) | 1.7931 | 1.9124 | 2.0223 | 3.2734 | 3.7275 | 3.7889 |
| (0.312, −0.375, −0.417) | 1.8105 | 1.9736 | 2.0574 | 3.2740 | 3.6103 | 3.7363 |
| (0.375, −0.375, −0.333) | 1.8248 | 1.9694 | 2.1172 | 3.2774 | 3.4786 | 3.6721 |
| (0.375, −0.375, 0) | 1.8204 | 1.9311 | 2.1105 | 3.2767 | 3.4792 | 3.6154 |
| (0.312, −0.312, −0.417) | 1.7785 | 1.9552 | 2.0418 | 3.2807 | 3.6185 | 3.7373 |
| (0.25, −0.25, 0.333) | 1.7534 | 1.9018 | 2.0218 | 3.2808 | 3.7461 | 3.8145 |
| (0.375, 0.375, 0.5) | 1.8359 | 1.9908 | 2.1100 | 3.3339 | 3.5250 | 3.6925 |
| (0.375, 0.375, −0.333) | 1.8341 | 1.9949 | 2.1050 | 3.3862 | 3.4651 | 3.7094 |
| (0.5, 0.25, −0.333) | 1.7647 | 1.9885 | 2.1022 | 3.2922 | 3.4456 | 3.7005 |
| (0.375, −0.375, −0.167) | 1.8429 | 1.9332 | 2.1011 | 3.3034 | 3.4904 | 3.6043 |
| (0.375, 0.375, 0.333) | 1.8229 | 1.9793 | 2.1008 | 3.3036 | 3.5685 | 3.6307 |
| (0.5, 0.25, 0.5) | 1.7738 | 1.9693 | 2.0984 | 3.3784 | 3.4118 | 3.6549 |
| (0.5, 0.25, −0.167) | 1.7962 | 1.9966 | 2.0848 | 3.2940 | 3.4495 | 3.6949 |
| (0.375, −0.125, 0.333) | 1.7949 | 1.9335 | 2.0079 | 3.2988 | 3.5838 | 3.7443 |
| (0.25, −0.375, 0.5) | 1.7911 | 1.9292 | 2.0071 | 3.2997 | 3.7677 | 3.7870 |
| (0.25, −0.25, 0.5) | 1.7411 | 1.9098 | 2.0048 | 3.3010 | 3.7617 | 3.8108 |
| (0.375, 0.375, −0.167) | 1.8209 | 1.9878 | 2.0879 | 3.4049 | 3.4448 | 3.6773 |
| (0.25, −0.375, 0.167) | 1.8071 | 1.8945 | 2.0086 | 3.3051 | 3.6795 | 3.7614 |
| (0.375, 0.375, 0.167) | 1.8306 | 1.9668 | 2.0817 | 3.3230 | 3.5458 | 3.5907 |
| (0.375, 0.375, 0) | 1.8210 | 1.9717 | 2.0734 | 3.3718 | 3.4767 | 3.6267 |
| (0.5, 0.25, 0.333) | 1.7785 | 1.9634 | 2.0727 | 3.3816 | 3.4997 | 3.5694 |
| (0.25, −0.25, 0.167) | 1.7464 | 1.8794 | 2.0124 | 3.3199 | 3.7048 | 3.8020 |
| (0.375, −0.125, 0.167) | 1.8182 | 1.9276 | 2.0043 | 3.3240 | 3.5726 | 3.7568 |
| (0.5, 0.25, 0) | 1.8155 | 1.9868 | 2.0603 | 3.3665 | 3.4210 | 3.6489 |
| (0.375, −0.25, 0) | 1.7504 | 1.9306 | 2.0520 | 3.3339 | 3.5092 | 3.6738 |
| (0.5, 0.125, −0.167) | 1.8087 | 1.9605 | 1.9967 | 3.3350 | 3.5291 | 3.7181 |
| (0.25, −0.125, 0.333) | 1.7623 | 1.8739 | 2.0004 | 3.3400 | 3.7554 | 3.8413 |
| (0.25, 0.5, 0.333) | 1.8294 | 1.9147 | 2.0124 | 3.3404 | 3.7119 | 3.7720 |
| (0.5, 0.25, 0.167) | 1.7989 | 1.9732 | 2.0506 | 3.3884 | 3.4665 | 3.5860 |
| (0.375, −0.25, −0.333) | 1.7725 | 1.9231 | 2.0481 | 3.3452 | 3.5335 | 3.6511 |
| (0.5, 0.125, −0.333) | 1.7616 | 1.9375 | 2.0070 | 3.3528 | 3.5327 | 3.6808 |
| (0.25, 0.5, 0.167) | 1.8469 | 1.9074 | 1.9969 | 3.3575 | 3.6795 | 3.7302 |
| (0.375, −0.25, −0.167) | 1.7761 | 1.9066 | 2.0342 | 3.3675 | 3.5531 | 3.6072 |
| (0.25, −0.125, 0.5) | 1.7260 | 1.8744 | 1.9846 | 3.3601 | 3.7428 | 3.8448 |
| (0.25, −0.375, −0.333) | 1.8246 | 1.9337 | 1.9768 | 3.3608 | 3.7381 | 3.7493 |
| (0.25, −0.25, −0.333) | 1.7538 | 1.8938 | 1.9738 | 3.3619 | 3.7331 | 3.7752 |
| (0.375, −0.125, 0.5) | 1.7469 | 1.9124 | 1.9975 | 3.3634 | 3.5755 | 3.6962 |
| (0.25, −0.375, 0) | 1.8385 | 1.8975 | 1.9738 | 3.3650 | 3.6502 | 3.7347 |
| (0.25, 0.5, 0.5) | 1.8272 | 1.9370 | 2.0029 | 3.3670 | 3.7469 | 3.8001 |
| (0.375, 0.25, 0.5) | 1.7842 | 1.9451 | 2.0178 | 3.4366 | 3.5795 | 3.6712 |
| (0.375, 0.25, −0.333) | 1.7930 | 1.9487 | 2.0178 | 3.4355 | 3.5599 | 3.7065 |
| (0.5, 0.125, 0) | 1.8228 | 1.9580 | 1.9853 | 3.3749 | 3.5147 | 3.7059 |
| (0.5, 0, 0) | 1.7714 | 1.9399 | 1.9768 | 3.3755 | 3.5539 | 3.7262 |
| (0.25, −0.125, 0.167) | 1.7626 | 1.8499 | 1.9973 | 3.3768 | 3.7417 | 3.8311 |
| (0.375, 0, 0.333) | 1.7807 | 1.9123 | 1.9258 | 3.3773 | 3.6098 | 3.7420 |
| (0.5, 0, 0.167) | 1.7607 | 1.9204 | 1.9763 | 3.3789 | 3.5596 | 3.7080 |
| (0.25, −0.25, 0) | 1.7596 | 1.8587 | 1.9831 | 3.3790 | 3.6816 | 3.7714 |

BoltzTraP2 returned 2.2394 eV for the valence band's top and 3.1529 eV for the conduction band's bottom. Their difference is a gap of 0.914 eV, against 0.930 eV in the run that relaxed the cell, which had rVV10 and other settings. A semilocal gap is too narrow, and a hybrid functional widens it by mixing in exact exchange. In separate runs in our DFT code, the dielectric-dependent hybrid of r²SCAN made this state's gap 1.270 eV wider than r²SCAN did, so for transport the two sides were moved that much further apart. That matters only for carriers that heat excites across it, and leaves the masses as they are.

A series can swing between its points, so 32 further k-points beside the edges were calculated and kept out of the fit:

| k | V1 calculated | V1 fitted | C1 calculated | C1 fitted |
| --- | --- | --- | --- | --- |
| (0.379, 0.491, 0.326) | 2.1643 | 2.1643 | 3.1935 | 3.1935 |
| (0.355, 0.494, 0.352) | 2.1402 | 2.1401 | 3.2128 | 3.2128 |
| (0.363, −0.476, 0.286) | 2.1497 | 2.1497 | 3.1886 | 3.1886 |
| (0.324, −0.456, 0.371) | 2.1067 | 2.1065 | 3.2161 | 3.2161 |
| (0.379, −0.384, 0.159) | 2.1378 | 2.1377 | 3.2021 | 3.2021 |
| (0.355, −0.382, 0.185) | 2.1201 | 2.1201 | 3.2027 | 3.2024 |
| (0.363, −0.351, 0.12) | 2.1079 | 2.1081 | 3.2338 | 3.2342 |
| (0.324, −0.331, 0.205) | 2.0803 | 2.0807 | 3.2250 | 3.2247 |
| (0.379, −0.384, 0.326) | 2.1518 | 2.1518 | 3.1635 | 3.1635 |
| (0.355, −0.382, 0.352) | 2.1300 | 2.1300 | 3.1742 | 3.1742 |
| (0.363, −0.351, 0.286) | 2.1252 | 2.1252 | 3.1784 | 3.1784 |
| (0.324, −0.331, 0.371) | 2.0856 | 2.0856 | 3.2016 | 3.2015 |
| (−0.496, 0.366, 0.493) | 2.1947 | 2.1947 | 3.2684 | 3.2684 |
| (0.48, 0.369, −0.481) | 2.1924 | 2.1923 | 3.2836 | 3.2825 |
| (0.488, 0.399, 0.453) | 2.2090 | 2.2091 | 3.2457 | 3.2456 |
| (0.449, 0.419, −0.462) | 2.2057 | 2.2057 | 3.2632 | 3.2636 |
| (−0.496, 0.491, −0.007) | 2.2059 | 2.2060 | 3.2412 | 3.2412 |
| (0.48, 0.494, 0.019) | 2.2042 | 2.2042 | 3.2410 | 3.2410 |
| (0.488, −0.476, −0.047) | 2.2041 | 2.2040 | 3.2406 | 3.2404 |
| (0.449, −0.456, 0.038) | 2.1915 | 2.1914 | 3.2351 | 3.2352 |
| (−0.496, 0.491, 0.159) | 2.2140 | 2.2140 | 3.2066 | 3.2067 |
| (0.48, 0.494, 0.185) | 2.2160 | 2.2160 | 3.1898 | 3.1897 |
| (0.488, −0.476, 0.12) | 2.2108 | 2.2108 | 3.2109 | 3.2109 |
| (0.449, −0.456, 0.205) | 2.2079 | 2.2080 | 3.1713 | 3.1712 |
| (−0.496, 0.491, 0.326) | 2.2308 | 2.2308 | 3.1857 | 3.1858 |
| (0.48, 0.494, 0.352) | 2.2319 | 2.2320 | 3.1760 | 3.1759 |
| (0.488, −0.476, 0.286) | 2.2280 | 2.2281 | 3.1729 | 3.1727 |
| (0.449, −0.456, 0.371) | 2.2216 | 2.2216 | 3.1624 | 3.1623 |
| (−0.496, 0.491, 0.493) | 2.2394 | 2.2394 | 3.2060 | 3.2059 |
| (0.48, 0.494, −0.481) | 2.2372 | 2.2372 | 3.2087 | 3.2086 |
| (0.488, −0.476, 0.453) | 2.2376 | 2.2377 | 3.1981 | 3.1982 |
| (0.449, −0.456, −0.462) | 2.2206 | 2.2205 | 3.2124 | 3.2124 |

Over all the bands, weighted by how near each level is to its edge, the root mean square miss is 0.3 meV. The series overshoots the calculated edges by 2 meV at most.

### Valleys and band edges

A valley is a minimum of a band's distance from the gap. Minima with a barrier of under 15 meV between them count as one valley, which is placed at a point of symmetry if it holds one, and its depth is that of its lowest point. These lie within 0.3 eV of their edge. Copies are those that symmetry makes, less any that are joined in that way, and more copies or bands hold more carriers at the same energy.

| Carriers | k | Depth (eV) | Copies | Bands |
| --- | --- | --- | --- | --- |
| holes | (0.5, 0.5, 0.5) | 0.000 | 1 | 1 |
| holes | (0.5, 0.5, 0.5) | 0.229 | 1 | 1 |
| electrons | (−0.417, 0.433, −0.312) | 0.000 | 2 | 1 |
| electrons | (0.5, 0.5, 0.5) | 0.192 | 1 | 1 |

The highest valence band is 0.36 eV wide among the calculated points, and the lowest conduction band 0.46 eV.

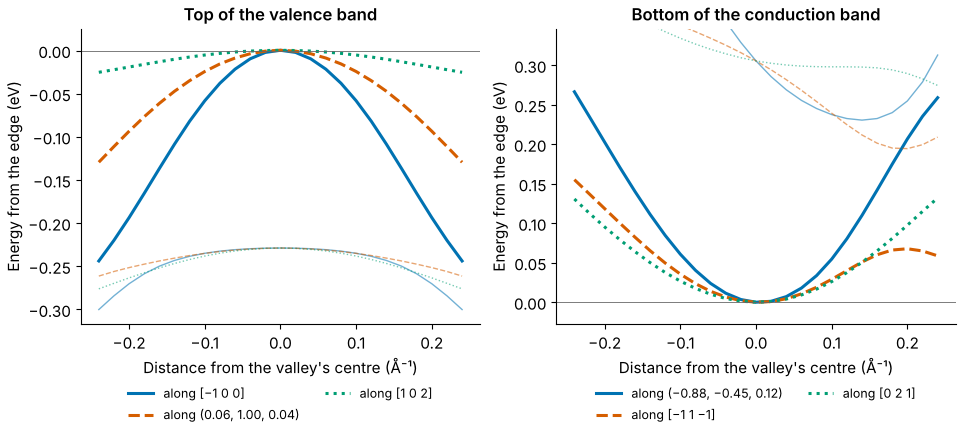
The interpolated bands of TlPd2Cl5 (S4) near each edge, in r²SCAN, along the three principal axes of that side's conductivity. Thick lines are the band at the edge, and thin ones any of the next three that come into view. The two panels have their own scales.

The band at the holes' edge, in eV from that edge, through k = (0.5, 0.5, 0.5):

| Distance (Å⁻¹) | Along [−1 0 0] | Along (0.06, 1.00, 0.04) | Along [1 0 2] |
| --- | --- | --- | --- |
| −0.24 | −0.2438 | −0.1294 | −0.0252 |
| −0.22 | −0.2199 | −0.1112 | −0.0222 |
| −0.20 | −0.1936 | −0.0935 | −0.0191 |
| −0.18 | −0.1655 | −0.0767 | −0.0160 |
| −0.16 | −0.1367 | −0.0612 | −0.0130 |
| −0.14 | −0.1085 | −0.0472 | −0.0101 |
| −0.12 | −0.0819 | −0.0349 | −0.0075 |
| −0.10 | −0.0582 | −0.0243 | −0.0052 |
| −0.08 | −0.0379 | −0.0155 | −0.0033 |
| −0.06 | −0.0216 | −0.0087 | −0.0017 |
| −0.04 | −0.0096 | −0.0037 | −0.0006 |
| −0.02 | −0.0022 | −0.0007 | 0.0000 |
| 0.00 | 0.0003 | 0.0003 | 0.0003 |
| 0.02 | −0.0022 | −0.0007 | 0.0000 |
| 0.04 | −0.0096 | −0.0037 | −0.0006 |
| 0.06 | −0.0216 | −0.0087 | −0.0017 |
| 0.08 | −0.0379 | −0.0155 | −0.0033 |
| 0.10 | −0.0582 | −0.0243 | −0.0052 |
| 0.12 | −0.0819 | −0.0349 | −0.0075 |
| 0.14 | −0.1085 | −0.0472 | −0.0101 |
| 0.16 | −0.1367 | −0.0612 | −0.0130 |
| 0.18 | −0.1655 | −0.0767 | −0.0160 |
| 0.20 | −0.1936 | −0.0935 | −0.0191 |
| 0.22 | −0.2199 | −0.1112 | −0.0222 |
| 0.24 | −0.2438 | −0.1294 | −0.0252 |

Its rise is its mean move away from the gap at ±0.04 Å⁻¹, and a parabola has m/mₑ = 3.81 eV Å² × k² over that rise. These masses are the fitted series' at this one point, and the next section's average over all the warm carriers.

| Along | Rise (meV) | Mass (mₑ) |
| --- | --- | --- |
| [−1 0 0] | 9.90 | 0.62 |
| (0.06, 1.00, 0.04) | 4.00 | 1.5 |
| [1 0 2] | 0.90 | 6.8 |

The band at the electrons' edge, in eV from that edge, through k = (−0.417, 0.433, −0.312):

| Distance (Å⁻¹) | Along (−0.88, −0.45, 0.12) | Along [−1 1 −1] | Along [0 2 1] |
| --- | --- | --- | --- |
| −0.24 | 0.2665 | 0.1552 | 0.1307 |
| −0.22 | 0.2347 | 0.1369 | 0.1125 |
| −0.20 | 0.2027 | 0.1185 | 0.0953 |
| −0.18 | 0.1709 | 0.1002 | 0.0792 |
| −0.16 | 0.1403 | 0.0824 | 0.0641 |
| −0.14 | 0.1113 | 0.0653 | 0.0502 |
| −0.12 | 0.0846 | 0.0496 | 0.0376 |
| −0.10 | 0.0608 | 0.0356 | 0.0267 |
| −0.08 | 0.0404 | 0.0235 | 0.0175 |
| −0.06 | 0.0238 | 0.0138 | 0.0101 |
| −0.04 | 0.0114 | 0.0066 | 0.0047 |
| −0.02 | 0.0034 | 0.0019 | 0.0013 |
| 0.00 | 0.0000 | 0.0000 | 0.0000 |
| 0.02 | 0.0012 | 0.0008 | 0.0009 |
| 0.04 | 0.0071 | 0.0044 | 0.0040 |
| 0.06 | 0.0179 | 0.0106 | 0.0092 |
| 0.08 | 0.0337 | 0.0189 | 0.0166 |
| 0.10 | 0.0546 | 0.0290 | 0.0261 |
| 0.12 | 0.0803 | 0.0400 | 0.0375 |
| 0.14 | 0.1099 | 0.0509 | 0.0505 |
| 0.16 | 0.1420 | 0.0601 | 0.0650 |
| 0.18 | 0.1749 | 0.0661 | 0.0808 |
| 0.20 | 0.2068 | 0.0677 | 0.0976 |
| 0.22 | 0.2354 | 0.0649 | 0.1150 |
| 0.24 | 0.2590 | 0.0587 | 0.1321 |

Its rises and masses are found in the same way.

| Along | Rise (meV) | Mass (mₑ) |
| --- | --- | --- |
| (−0.88, −0.45, 0.12) | 9.25 | 0.66 |
| [−1 1 −1] | 5.50 | 1.1 |
| [0 2 1] | 4.35 | 1.4 |

### Effective masses

The mass that counts for conduction averages over every valley and band that the carriers occupy. With one time τ between collisions, σ = ne²τ/m, so the calculated σ/τ and n give the tensor 1/m without any knowledge of τ.

For holes at 300 K, BoltzTraP2 returned these densities and conductivities, with σ/τ in 10¹⁶ S/(m s):

| Fermi level into the band (eV) | Holes per cm³ | xx | xy | xz | yy | yz | zz |
| --- | --- | --- | --- | --- | --- | --- | --- |
| −0.220 | 1.45×10¹⁶ | 0.0555 | −0.0016 | −0.0017 | 0.0261 | 0.0011 | 0.0028 |
| −0.200 | 3.15×10¹⁶ | 0.1203 | −0.0035 | −0.0036 | 0.0565 | 0.0025 | 0.0060 |
| −0.180 | 6.82×10¹⁶ | 0.2607 | −0.0077 | −0.0078 | 0.1224 | 0.0054 | 0.0129 |
| −0.160 | 1.48×10¹⁷ | 0.5648 | −0.0166 | −0.0169 | 0.2652 | 0.0116 | 0.0281 |
| −0.140 | 3.20×10¹⁷ | 1.2231 | −0.0359 | −0.0366 | 0.5743 | 0.0251 | 0.0607 |
| −0.120 | 6.93×10¹⁷ | 2.6461 | −0.0776 | −0.0790 | 1.2426 | 0.0543 | 0.1313 |
| −0.100 | 1.50×10¹⁸ | 5.7116 | −0.1672 | −0.1701 | 2.6826 | 0.1170 | 0.2828 |
| −0.080 | 3.21×10¹⁸ | 12.2690 | −0.3574 | −0.3638 | 5.7645 | 0.2506 | 0.6052 |
| −0.060 | 6.85×10¹⁸ | 26.0906 | −0.7526 | −0.7659 | 12.2680 | 0.5298 | 1.2765 |
| −0.040 | 1.43×10¹⁹ | 54.3764 | −1.5356 | −1.5641 | 25.6073 | 1.0906 | 2.6168 |
| −0.020 | 2.89×10¹⁹ | 109.1740 | −2.9506 | −3.0195 | 51.5568 | 2.1396 | 5.0897 |
| 0.000 | 5.52×10¹⁹ | 206.2170 | −5.1006 | −5.3248 | 97.8169 | 3.8882 | 9.1008 |
| +0.020 | 9.76×10¹⁹ | 358.1400 | −7.4303 | −8.3315 | 170.8470 | 6.3938 | 14.5764 |

Between those rows, the 1.0×10¹⁷ holes per cm³ of a net doping of 10¹⁷ have this σ/τ, in the same unit:

```
    0.3822    -0.0112    -0.0114
   -0.0112     0.1794     0.0078
   -0.0114     0.0078     0.0190
```

Dividing by ne²/mₑ = 0.2818, also in that unit, gives 1/m in 1/mₑ:

```
    1.356    -0.040    -0.041
   -0.040     0.637     0.028
   -0.041     0.028     0.067
```

Its principal masses are 0.74 along [1 0 0], 1.6 along (0.06, 1.00, 0.04) and 15 along [1 0 2]. The conductivity mass of grains side by side is their harmonic mean, 1.46 mₑ. The Fermi level lies 0.170 eV from the edge, inside the gap, where one parabolic band of free electrons would hold 3.48×10¹⁶ per cm³. The density-of-states mass is therefore (1.00×10¹⁷/3.48×10¹⁶)^(2/3) = 2.02 mₑ.

With four different tenths of the k-points left out of the fit, though never the two at the edges, the conductivity mass is 1.451, 1.456, 1.455 and 1.456. Its largest change, 0.0052 mₑ, is taken as the error from the sampling.

For electrons at 300 K, BoltzTraP2 returned these densities and conductivities, with σ/τ in 10¹⁶ S/(m s):

| Fermi level into the band (eV) | Electrons per cm³ | xx | xy | xz | yy | yz | zz |
| --- | --- | --- | --- | --- | --- | --- | --- |
| −0.224 | 1.06×10¹⁶ | 0.0345 | 0.0087 | −0.0019 | 0.0216 | −0.0019 | 0.0177 |
| −0.204 | 2.30×10¹⁶ | 0.0747 | 0.0189 | −0.0041 | 0.0469 | −0.0040 | 0.0384 |
| −0.184 | 4.98×10¹⁶ | 0.1620 | 0.0411 | −0.0089 | 0.1017 | −0.0088 | 0.0833 |
| −0.164 | 1.08×10¹⁷ | 0.3509 | 0.0890 | −0.0192 | 0.2203 | −0.0190 | 0.1805 |
| −0.144 | 2.34×10¹⁷ | 0.7601 | 0.1928 | −0.0416 | 0.4771 | −0.0411 | 0.3910 |
| −0.124 | 5.05×10¹⁷ | 1.6449 | 0.4172 | −0.0901 | 1.0326 | −0.0888 | 0.8459 |
| −0.104 | 1.09×10¹⁸ | 3.5528 | 0.9014 | −0.1947 | 2.2306 | −0.1916 | 1.8262 |
| −0.084 | 2.35×10¹⁸ | 7.6424 | 1.9404 | −0.4195 | 4.7991 | −0.4113 | 3.9242 |
| −0.064 | 5.02×10¹⁸ | 16.2992 | 4.1447 | −0.8974 | 10.2401 | −0.8732 | 8.3505 |
| −0.044 | 1.06×10¹⁹ | 34.1658 | 8.7158 | −1.8927 | 21.4862 | −1.8128 | 17.4229 |
| −0.024 | 2.16×10¹⁹ | 69.3253 | 17.7957 | −3.8843 | 43.6854 | −3.6083 | 35.0291 |
| −0.004 | 4.21×10¹⁹ | 133.2260 | 34.5835 | −7.5980 | 84.2777 | −6.6909 | 66.1922 |
| +0.016 | 7.68×10¹⁹ | 237.1170 | 62.6410 | −13.7897 | 151.0080 | −11.2105 | 114.5840 |

Between those rows, the 1.0×10¹⁷ electrons per cm³ of a net doping of 10¹⁷ have this σ/τ, in the same unit:

```
    0.3255     0.0825    -0.0178
    0.0825     0.2043    -0.0176
   -0.0178    -0.0176     0.1675
```

Dividing by ne²/mₑ = 0.2818, also in that unit, gives 1/m in 1/mₑ:

```
    1.155     0.293    -0.063
    0.293     0.725    -0.062
   -0.063    -0.062     0.594
```

Its principal masses are 0.76 along (0.88, 0.45, −0.12), 1.6 along [1 −1 1] and 1.8 along [0 2 1]. The conductivity mass of grains side by side is their harmonic mean, 1.21 mₑ. The Fermi level lies 0.165 eV from the edge, inside the gap, where one parabolic band of free electrons would hold 4.17×10¹⁶ per cm³. The density-of-states mass is therefore (1.00×10¹⁷/4.17×10¹⁶)^(2/3) = 1.79 mₑ.

With four different tenths of the k-points left out of the fit, though never the two at the edges, the conductivity mass is 1.210, 1.212, 1.213 and 1.212. Its largest change, 0.0026 mₑ, is taken as the error from the sampling. BoltzTraP2's four fits and sums, for both carriers, took 23 s on 4 CPUs (Intel Xeon).

Hotter carriers reach further from the edge, where a band is no longer a parabola and other valleys begin:

| Carriers | T (K) | Lightest | Middle | Heaviest | Conductivity mass | Density-of-states mass |
| --- | --- | --- | --- | --- | --- | --- |
| holes | 300 | 0.735 | 1.57 | 15.4 | 1.46 | 2.02 |
| holes | 600 | 0.975 | 2.07 | 23.9 | 1.93 | 2.10 |
| holes | 900 | 1.53 | 3.25 | over 30 | 3.02 | 2.46 |
| electrons | 300 | 0.761 | 1.65 | 1.81 | 1.21 | 1.79 |
| electrons | 600 | 0.974 | 2.26 | 2.70 | 1.63 | 1.98 |
| electrons | 900 | 1.22 | 3.00 | 3.99 | 2.14 | 2.17 |

### The undoped crystal

A band holds carriers as N = 2(m kT/2πħ²)^(3/2) levels at its edge would, with m the density-of-states mass above. Heat then excites nᵢ = √(N_c N_v) exp(−E_g/2kT) of each kind. The gap is 0.914 + 1.270 = 2.184 eV, with the correction from the dielectric-dependent hybrid of r²SCAN, and is kept at its value for atoms at rest. Hybrids differ in how much exact exchange they mix in, and so in the gap. In the calculation of this polymorph's optics, HSE06 widens it by 1.841 − 0.904 = 0.937 eV. That would multiply nᵢ at 300 K by exp((1.270 − 0.937) eV/2kT), which is about 630, and shows how uncertain nᵢ is.

| T (K) | N_c (per cm³) | N_v (per cm³) | E_g/2kT | nᵢ (per cm³) | Fermi level above the valence top (eV) |
| --- | --- | --- | --- | --- | --- |
| 300 | 6.02×10¹⁹ | 7.21×10¹⁹ | 42.23 | 30.1 | 1.094 |
| 600 | 1.97×10²⁰ | 2.17×10²⁰ | 21.12 | 1.40×10¹¹ | 1.094 |
| 900 | 4.17×10²⁰ | 5.02×10²⁰ | 14.08 | 3.52×10¹⁴ | 1.099 |

### The Hall effect

With one kind of carrier alone, a Hall measurement gives n/r in place of the carriers' density n. With one time between collisions, the factor r is 1 for a single parabolic band, and departs from it where bands are warped or where light and heavy carriers conduct together. The sums were taken on a mesh of 81×77×55. For each carrier, S is the sum of v²(−∂f/∂E) along an axis, in 1/mₑ, and A is that of the slopes times the band's curvature in the plane of two axes, in 1/mₑ². For a field along axis 3, r₃ = A₁₂/(S₁S₂), and likewise for the others. None is given where the carriers would have to move along an axis with a mass over 3, since they would hop. A time that changes with energy would raise r. The fit and these sums took 14 s on 16 CPUs (AMD EPYC).

For holes, axes 1, 2 and 3 lie along [−1 0 0], (0.06, 1.00, 0.04) and [1 0 2].

| T (K) | Per cm³ | S₁ | S₂ | S₃ | A₂₃ | A₁₃ | A₁₂ | r₃ |
| --- | --- | --- | --- | --- | --- | --- | --- | --- |
| 300 | 10¹⁷ | 1.360 | 0.6359 | 0.06486 | 0.03465 | 0.08454 | 0.8701 | 1.01 |
| 300 | 10¹⁹ | 1.354 | 0.6347 | 0.06323 | 0.03340 | 0.08161 | 0.8648 | 1.01 |
| 300 | 10²⁰ | 1.303 | 0.6209 | 0.05120 | 0.02403 | 0.05950 | 0.8162 | 1.01 |
| 600 | 10¹⁷ | 1.023 | 0.4871 | 0.04199 | 0.01512 | 0.03449 | 0.5738 | 1.16 |
| 600 | 10¹⁹ | 1.018 | 0.4848 | 0.04165 | 0.01483 | 0.03374 | 0.5693 | 1.16 |
| 600 | 10²⁰ | 0.9714 | 0.4639 | 0.03898 | 0.01250 | 0.02767 | 0.5288 | 1.18 |
| 900 | 10¹⁷ | 0.6472 | 0.3129 | 0.03245 | 0.007778 | 0.01500 | 0.3099 | 1.54 |
| 900 | 10¹⁹ | 0.6443 | 0.3115 | 0.03236 | 0.007703 | 0.01480 | 0.3076 | 1.55 |
| 900 | 10²⁰ | 0.6182 | 0.2994 | 0.03160 | 0.007077 | 0.01314 | 0.2883 | 1.57 |

For electrons, axes 1, 2 and 3 lie along (−0.88, −0.45, 0.12), [−1 1 −1] and [0 2 1].

| T (K) | Per cm³ | S₁ | S₂ | S₃ | A₂₃ | A₁₃ | A₁₂ | r₁ | r₂ | r₃ |
| --- | --- | --- | --- | --- | --- | --- | --- | --- | --- | --- |
| 300 | 10¹⁷ | 1.314 | 0.6076 | 0.5534 | 0.3305 | 0.7337 | 0.7849 | 0.98 | 1.01 | 0.98 |
| 300 | 10¹⁹ | 1.306 | 0.5991 | 0.5487 | 0.3222 | 0.7230 | 0.7678 | 0.98 | 1.01 | 0.98 |
| 300 | 10²⁰ | 1.240 | 0.5313 | 0.5091 | 0.2573 | 0.6332 | 0.6314 | 0.95 | 1.00 | 0.96 |
| 600 | 10¹⁷ | 1.024 | 0.4138 | 0.4014 | 0.1678 | 0.4396 | 0.4224 | 1.02 | 1.07 | 1.00 |
| 600 | 10¹⁹ | 1.020 | 0.4108 | 0.3991 | 0.1653 | 0.4352 | 0.4169 | 1.02 | 1.07 | 1.00 |
| 600 | 10²⁰ | 0.9815 | 0.3863 | 0.3791 | 0.1451 | 0.3973 | 0.3716 | 1.00 | 1.07 | 0.98 |
| 900 | 10¹⁷ | 0.8075 | 0.3001 | 0.2933 | 0.09806 | 0.2813 | 0.2538 | 1.14 | 1.19 | 1.07 |
| 900 | 10¹⁹ | 0.8051 | 0.2987 | 0.2921 | 0.09717 | 0.2794 | 0.2517 | 1.14 | 1.19 | 1.07 |
| 900 | 10²⁰ | 0.7840 | 0.2874 | 0.2815 | 0.08963 | 0.2629 | 0.2338 | 1.13 | 1.19 | 1.06 |

### Limits

A mass's error bar is its largest change when a tenth of the k-points is left out of the fit. That covers the sampling alone, and not the functional or the model. Along [1 0 2] the holes' mass is over 3, so their motion that way would be by hopping, and band transport's values along it aren't to be believed. Spin–orbit coupling is left out of S4, though heavy elements make up much of a band edge in the run that relaxed the cell, so that side's mass is uncertain. No Boltzmann mobility is given. It would need the static permittivity and the elastic constants of this cell from DFT. Whether the crystal can be doped is a question for its defects.
